# Simulated properties of K6CaPbSe4O12F2, polymorph F3

The nominal charges in K6CaPbSe4O12F2 are K +1, Ca +2, Pb +2, Se +4, O -2 and F -1. A structure search gave the polymorphs and their orderings their names. “The learned potential” is the interatomic potential of that search. Our DFT code, like VASP, is a plane-wave DFT code. These logs supplement a report on the compound, whose other calculations supply the inputs that aren't derived here.

F3-1, one ordering of polymorph F3, as relaxed in r²SCAN+rVV10 with no U, in fractional coordinates:
P1; a 7.256, b 7.402, c 8.628, α 75.7, β 78.0, γ 81.6
K 0.949 0.512 0.997
K 0.799 0.357 0.669
K 0.161 0.648 0.323
K 0.476 0.981 0.006
K 0.453 0.488 0.984
K 0.307 0.831 0.672
Ca 0.981 0.004 0.996
Pb 0.620 0.181 0.331
Se 0.126 0.148 0.354
Se 0.298 0.326 0.656
Se 0.653 0.678 0.336
Se 0.824 0.843 0.659
O 0.079 0.036 0.221
O 0.318 0.262 0.247
O 0.952 0.330 0.351
O 0.659 0.735 0.807
O 0.475 0.153 0.610
O 0.914 0.978 0.755
O 0.556 0.520 0.267
O 0.795 0.781 0.164
O 0.469 0.847 0.352
O 0.193 0.225 0.848
O 0.000 0.666 0.640
O 0.428 0.479 0.688
F 0.737 0.234 0.002
F 0.203 0.763 0.995
K has 6 to 9 O/F at 2.52–3.34 Å (uncounted ones from 3.26); Ca has 6 O/F at 2.23–2.36 Å; Pb has 6 O/F at 2.39–2.84 Å; Se has 3 O at 1.67–1.73 Å.
By those neighbours, the K polyhedra share corners, edges and faces with one another and form a three-dimensional network; no two Ca share an anion; no two Pb share an anion; no two Se share an anion. All the bonds between cations and anions together form a three-dimensional network.

F3-9, an ordering of polymorph F3, as relaxed in r²SCAN+rVV10 with no U, in fractional coordinates:
P1; a 9.543, b 9.655, c 11.194, α 103.7, β 92.1, γ 117.7
K 0.274 0.011 0.245
K 0.610 0.674 0.409
K 0.917 0.316 0.079
K 0.746 0.984 0.232
K 0.410 0.321 0.069
K 0.001 0.987 0.005
K 0.103 0.679 0.399
K 0.778 0.005 0.745
K 0.418 0.330 0.574
K 0.242 0.991 0.733
K 0.019 0.009 0.473
K 0.603 0.666 0.903
Ca 0.510 0.001 0.985
Ca 0.509 0.994 0.492
Pb 0.080 0.663 0.908
Pb 0.940 0.333 0.569
Se 0.676 0.329 0.817
Se 0.829 0.638 0.152
Se 0.681 0.327 0.323
Se 0.833 0.645 0.649
Se 0.191 0.358 0.326
Se 0.344 0.666 0.661
Se 0.187 0.350 0.828
Se 0.339 0.668 0.154
O 0.590 0.160 0.692
O 0.624 0.251 0.938
O 0.369 0.359 0.327
O 0.911 0.752 0.546
O 0.651 0.636 0.151
O 0.951 0.779 0.789
O 0.596 0.178 0.185
O 0.597 0.225 0.428
O 0.871 0.355 0.344
O 0.875 0.677 0.011
O 0.658 0.650 0.659
O 0.955 0.817 0.257
O 0.064 0.178 0.221
O 0.146 0.319 0.467
O 0.875 0.376 0.827
O 0.424 0.770 0.050
O 0.145 0.620 0.651
O 0.424 0.818 0.292
O 0.362 0.345 0.818
O 0.069 0.217 0.688
O 0.110 0.245 0.932
O 0.396 0.745 0.539
O 0.149 0.640 0.133
O 0.431 0.835 0.785
F 0.271 0.991 0.994
F 0.280 0.000 0.492
F 0.749 0.004 0.484
F 0.740 0.995 0.985
K has 6 to 9 O/F at 2.52–3.24 Å; Ca has 6 O/F at 2.22–2.33 Å; Pb has 4 O at 2.35–2.67 Å (uncounted ones from 2.71, among them F); Se has 3 O at 1.68–1.73 Å.
By those neighbours, the K polyhedra share corners, edges and faces with one another and form a three-dimensional network; no two Ca share an anion; no two Pb share an anion; no two Se share an anion. All the bonds between cations and anions together form a three-dimensional network.

A calculation below may use another cell or other axes, or relax the structure again.

## Thermal expansion and heat capacity of polymorph F3

The phonons here are calculated in the learned interatomic potential that was used for the structure search.

A harmonic crystal doesn't expand. A real one does because its frequencies change with strain, so that straining it can lower the phonons' free energy at the cost of some elastic energy. Two routes are taken. The first expands to first order about the static structure, which gives every direction. The second finds the least of the free energy over several volumes, which also gives the bulk modulus against temperature, but it keeps the static shape of the cell at each volume. Neither includes the change of frequency that the phonons' own amplitudes bring.

Polymorph F3 is an ensemble of orderings. The values are for ordering F3-1 (P1, 26 atoms) and ordering F3-9 (P-1, 52 atoms), which stand for 89% and 11% of its weight at 300 K, each for itself and for any uncalculated orderings that are assigned to it. Its values are their averages with those weights, scaled to add up to one, at every temperature, and a spread is their weighted standard deviation. Each is a periodic ordering, so disorder within a crystal isn't included.

### Ordering F3-1

The ordering (P1, 26 atoms) was taken from DFT and relaxed again in the learned potential, since phonons need a structure at rest in the forces that are used. Its volume went from 16.809 to 16.917 Å³ per atom, a change of 0.6%, and the furthest that an atom moved within the cell was 0.083 Å. The conventional cell is then a = 7.277, b = 7.389 and c = 8.674 Å, with α = 75.9°, β = 77.8° and γ = 81.6°.

The force constants come from moving each of the 26 atoms of the primitive cell by ±0.02 Å along three axes, in a supercell of 2626 atoms whose shortest repeat is 37.3 Å. On a mesh of 10×10×8 wave vectors, which avoids Γ, the frequencies reach 26.43 THz and average 8.48 THz. The lowest is 0.21 THz, so none is imaginary.

The mesh's modes are spread as follows, per atom of the crystal. Each mode is divided among the elements by their shares of its kinetic energy.

| Frequency (THz) | All | O | F | K | Ca | Se | Pb |
| --- | --- | --- | --- | --- | --- | --- | --- |
| 0.00 to 0.88 | 0.0140 | 0.0027 | 0.0004 | 0.0033 | 0.0004 | 0.0041 | 0.0031 |
| 0.88 to 1.76 | 0.1769 | 0.0403 | 0.0032 | 0.0393 | 0.0030 | 0.0350 | 0.0562 |
| 1.76 to 2.64 | 0.2913 | 0.0845 | 0.0069 | 0.0937 | 0.0057 | 0.0762 | 0.0243 |
| 2.64 to 3.52 | 0.3651 | 0.1081 | 0.0098 | 0.1453 | 0.0057 | 0.0854 | 0.0108 |
| 3.52 to 4.41 | 0.3913 | 0.1077 | 0.0197 | 0.1852 | 0.0068 | 0.0606 | 0.0113 |
| 4.41 to 5.29 | 0.3049 | 0.0943 | 0.0533 | 0.1200 | 0.0044 | 0.0298 | 0.0031 |
| 5.29 to 6.17 | 0.2187 | 0.0936 | 0.0434 | 0.0548 | 0.0047 | 0.0195 | 0.0027 |
| 6.17 to 7.05 | 0.1236 | 0.0422 | 0.0266 | 0.0333 | 0.0127 | 0.0070 | 0.0018 |
| 7.05 to 7.93 | 0.0738 | 0.0241 | 0.0058 | 0.0124 | 0.0262 | 0.0045 | 0.0008 |
| 7.93 to 8.81 | 0.0305 | 0.0066 | 0.0013 | 0.0007 | 0.0199 | 0.0020 | 0.0001 |
| 8.81 to 9.69 | 0.0100 | 0.0017 | 0.0008 | 0.0004 | 0.0062 | 0.0009 | 0.0000 |
| 9.69 to 10.57 | 0.0769 | 0.0332 | 0.0340 | 0.0015 | 0.0029 | 0.0052 | 0.0000 |
| 10.57 to 11.46 | 0.1909 | 0.1398 | 0.0208 | 0.0010 | 0.0127 | 0.0164 | 0.0002 |
| 11.46 to 12.34 | 0.1168 | 0.0985 | 0.0039 | 0.0008 | 0.0031 | 0.0101 | 0.0004 |
| 12.34 to 13.22 | 0.0338 | 0.0253 | 0.0001 | 0.0001 | 0.0001 | 0.0080 | 0.0000 |
| 13.22 to 14.10 | 0.1114 | 0.0864 | 0.0004 | 0.0004 | 0.0006 | 0.0232 | 0.0004 |
| 14.10 to 14.98 | 0.0087 | 0.0068 | 0.0001 | 0.0000 | 0.0001 | 0.0016 | 0.0001 |
| 20.27 to 21.15 | 0.0383 | 0.0314 | 0.0000 | 0.0000 | 0.0000 | 0.0068 | 0.0000 |
| 21.15 to 22.03 | 0.0387 | 0.0317 | 0.0000 | 0.0000 | 0.0000 | 0.0069 | 0.0000 |
| 22.03 to 22.91 | 0.0287 | 0.0237 | 0.0000 | 0.0000 | 0.0000 | 0.0049 | 0.0000 |
| 22.91 to 23.79 | 0.1259 | 0.1034 | 0.0001 | 0.0001 | 0.0000 | 0.0223 | 0.0000 |
| 23.79 to 24.67 | 0.0760 | 0.0637 | 0.0001 | 0.0001 | 0.0000 | 0.0121 | 0.0000 |
| 24.67 to 25.55 | 0.0753 | 0.0665 | 0.0000 | 0.0000 | 0.0001 | 0.0087 | 0.0000 |
| 25.55 to 26.44 | 0.0788 | 0.0685 | 0.0000 | 0.0000 | 0.0001 | 0.0102 | 0.0000 |

#### Heat capacity and entropy

With x = hν/kT, a mode adds k·x²eˣ/(eˣ − 1)² to the heat capacity, k[x/(eˣ − 1) − ln(1 − e⁻ˣ)] to the entropy, and hν/2 + kT ln(1 − e⁻ˣ) to the free energy. These are averaged over the mesh, and given per atom. The mean square frequency is 126.42 THz², which corresponds to a Debye temperature of (h/k)·√(5⟨ν²⟩/3) = 697 K.

| T (K) | Free energy (meV) | Energy (meV) | Entropy (k) | Cv (k) | Cv (J/(g K)) |
| --- | --- | --- | --- | --- | --- |
| 0 | 52.59 | 52.59 | 0.0000 | 0.0000 | 0.0000 |
| 30 | 52.48 | 52.86 | 0.1470 | 0.3468 | 0.0730 |
| 40 | 52.30 | 53.26 | 0.2777 | 0.5735 | 0.1206 |
| 50 | 52.00 | 53.85 | 0.4293 | 0.7900 | 0.1662 |
| 75 | 50.63 | 56.04 | 0.8368 | 1.2230 | 0.2572 |
| 100 | 48.40 | 59.02 | 1.2325 | 1.5257 | 0.3209 |
| 125 | 45.35 | 62.56 | 1.5980 | 1.7475 | 0.3676 |
| 150 | 41.54 | 66.52 | 1.9323 | 1.9185 | 0.4035 |
| 200 | 31.91 | 75.36 | 2.5208 | 2.1692 | 0.4563 |
| 250 | 19.94 | 85.10 | 3.0250 | 2.3470 | 0.4937 |
| 300 | 5.93 | 95.51 | 3.4652 | 2.4788 | 0.5214 |
| 350 | −9.85 | 106.42 | 3.8551 | 2.5781 | 0.5423 |
| 400 | −27.23 | 117.70 | 4.2045 | 2.6537 | 0.5582 |
| 450 | −46.04 | 129.26 | 4.5206 | 2.7121 | 0.5705 |
| 500 | −66.14 | 141.05 | 4.8088 | 2.7577 | 0.5801 |
| 600 | −109.83 | 165.11 | 5.3177 | 2.8227 | 0.5937 |
| 700 | −157.59 | 189.63 | 5.7563 | 2.8653 | 0.6027 |
| 800 | −208.89 | 214.46 | 6.1409 | 2.8946 | 0.6089 |
| 900 | −263.31 | 239.50 | 6.4831 | 2.9154 | 0.6132 |
| 1000 | −320.52 | 264.69 | 6.7911 | 2.9307 | 0.6165 |

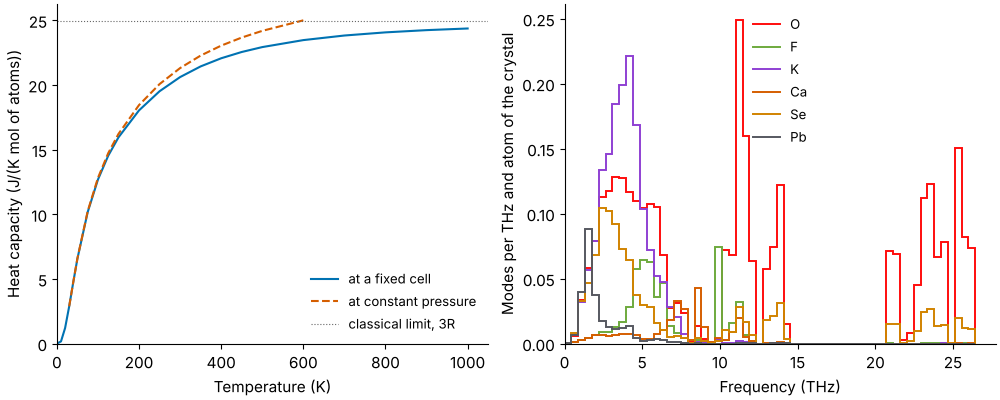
The lattice's heat capacity in ordering F3-1 (left), and the density of the phonons from which it comes, divided among the elements by their shares of each mode's kinetic energy (right). The curve at constant pressure ends before the strain from warming passes 1.7% in the mean or 3% in one direction.

#### Stiffness

The cell was strained by ±0.6% in each of the six Voigt directions, with shears as engineering strains, and its atoms were relaxed each time. x, y and z are the Cartesian axes in which the conventional cell's unit vectors are a = (1.000, 0.000, 0.000), b = (0.146, 0.989, 0.000), c = (0.212, 0.216, 0.953). Stresses are in GPa, and positive in tension.

| Strain | xx | yy | zz | yz | xz | xy | Energy (meV/atom) | Largest shift (Å) |
| --- | --- | --- | --- | --- | --- | --- | --- | --- |
| +xx | 0.326 | 0.155 | 0.114 | −0.003 | −0.023 | −0.010 | 0.105 | 0.019 |
| −xx | −0.354 | −0.159 | −0.118 | 0.004 | 0.024 | 0.012 | 0.111 | 0.018 |
| +yy | 0.153 | 0.423 | 0.138 | 0.006 | −0.013 | 0.020 | 0.136 | 0.017 |
| −yy | −0.161 | −0.446 | −0.142 | −0.007 | 0.011 | −0.022 | 0.140 | 0.016 |
| +zz | 0.112 | 0.135 | 0.309 | 0.005 | −0.043 | 0.004 | 0.099 | 0.019 |
| −zz | −0.120 | −0.145 | −0.327 | −0.003 | 0.045 | −0.003 | 0.103 | 0.019 |
| +yz | −0.005 | 0.006 | 0.003 | 0.116 | 0.003 | −0.018 | 0.037 | 0.009 |
| −yz | 0.003 | −0.007 | −0.006 | −0.116 | −0.004 | 0.018 | 0.037 | 0.009 |
| +xz | −0.024 | −0.014 | −0.046 | 0.004 | 0.110 | 0.004 | 0.035 | 0.013 |
| −xz | 0.022 | 0.012 | 0.043 | −0.003 | −0.112 | −0.003 | 0.036 | 0.013 |
| +xy | −0.012 | 0.019 | 0.003 | −0.018 | 0.004 | 0.116 | 0.037 | 0.020 |
| −xy | 0.009 | −0.023 | −0.005 | 0.018 | −0.005 | −0.114 | 0.036 | 0.019 |

Each column of the stiffness is the difference between two such stresses over 0.012. So C₁₁ = (0.326 − (−0.354))/0.012 = 56.7 GPa. Making the matrix symmetric and giving it the relaxed structure's symmetry changes no entry by more than 0.1 GPa.

| C (GPa) | xx | yy | zz | yz | xz | xy |
| --- | --- | --- | --- | --- | --- | --- |
| xx | 56.7 | 26.2 | 19.4 | −0.6 | −3.9 | −1.8 |
| yy | 26.2 | 72.4 | 23.3 | 1.1 | −2.1 | 3.5 |
| zz | 19.4 | 23.3 | 52.9 | 0.7 | −7.4 | 0.6 |
| yz | −0.6 | 1.1 | 0.7 | 19.3 | 0.6 | −3.0 |
| xz | −3.9 | −2.1 | −7.4 | 0.6 | 18.5 | 0.6 |
| xy | −1.8 | 3.5 | 0.6 | −3.0 | 0.6 | 19.2 |

Its least eigenvalue is 15.3 GPa, so it resists every strain. Its inverse is the compliance S, and one over the sum of S's upper left nine entries is the static bulk modulus under even pressure, 33.1 GPa.

#### Grüneisen parameters

The force constants were calculated again in each of the twelve strained cells. A mode with eigenvector e and angular frequency ω then has γᵢ = −⟨e|∂D/∂εᵢ|e⟩/(2ω²) = −∂ln ω/∂εᵢ, where D is the dynamical matrix, and its volume parameter is the mean of γ along x, y and z. The optical modes at Γ are these. Modes within 0.005 THz share their mean. No separate long-range electric term is added to the phonons, so the splitting of longitudinal from transverse optical modes is missing at Γ and rough near it.

| Mode | THz | Mostly | γ xx | γ yy | γ zz | γ volume |
| --- | --- | --- | --- | --- | --- | --- |
| 4 | 1.33 | K 51% | −0.19 | −1.62 | 1.00 | −0.27 |
| 5 | 1.64 | Pb 43% | 4.69 | 0.85 | 0.79 | 2.11 |
| 6 | 1.69 | Pb 30% | 2.21 | 2.67 | 2.50 | 2.46 |
| 7 | 1.84 | Pb 34% | 1.94 | 2.02 | 1.69 | 1.88 |
| 8 | 2.05 | O 41% | 2.40 | 1.20 | 1.95 | 1.85 |
| 9 | 2.19 | Se 35% | 1.78 | −0.07 | 2.24 | 1.32 |
| 10 | 2.26 | K 49% | 3.37 | 0.67 | 2.26 | 2.10 |
| 11 | 2.33 | K 37% | 1.00 | 2.21 | 1.03 | 1.41 |
| 12 | 2.39 | O 42% | 1.70 | 0.87 | 1.47 | 1.35 |
| 13 | 2.56 | O 40% | 2.61 | 1.56 | 0.95 | 1.71 |
| 14 | 2.71 | Se 35% | 1.95 | 1.33 | 1.77 | 1.68 |
| 15 | 2.75 | K 43% | 2.66 | 1.75 | 0.97 | 1.79 |
| 16 | 2.86 | Se 44% | 1.15 | 1.12 | 0.75 | 1.01 |
| 17 | 2.88 | K 44% | 2.12 | 1.71 | 1.84 | 1.89 |
| 18 | 2.99 | K 56% | 1.49 | 2.11 | 1.81 | 1.80 |
| 19 | 3.11 | K 49% | 2.69 | 1.48 | 1.40 | 1.86 |
| 20 | 3.14 | O 35% | 3.68 | 1.14 | 1.23 | 2.02 |
| 21 | 3.37 | K 43% | 2.46 | 0.90 | 1.19 | 1.52 |
| 22 | 3.39 | K 51% | 1.87 | 0.65 | 1.19 | 1.24 |
| 23 | 3.53 | K 50% | 1.23 | 0.80 | 1.65 | 1.23 |
| 24 | 3.62 | K 46% | 1.62 | 1.33 | 1.26 | 1.40 |
| 25 | 3.68 | O 39% | 2.18 | 1.46 | 1.71 | 1.78 |
| 26 | 3.79 | O 48% | 1.46 | 0.57 | 1.61 | 1.21 |
| 27 | 3.89 | K 53% | 2.27 | 2.12 | 1.53 | 1.97 |
| 28 | 3.97 | K 50% | 2.32 | 1.59 | 2.36 | 2.09 |
| 29 | 4.04 | K 49% | 1.62 | 2.45 | 2.87 | 2.31 |
| 30 | 4.17 | K 54% | 1.84 | 1.67 | 1.92 | 1.81 |
| 31 | 4.22 | O 39% | 1.53 | 1.12 | 2.09 | 1.58 |
| 32 | 4.34 | K 58% | 2.15 | 2.99 | 1.69 | 2.28 |
| 33 | 4.38 | K 51% | 1.94 | 1.02 | 1.33 | 1.43 |
| 34 | 4.43 | K 65% | 1.42 | 2.28 | 2.36 | 2.02 |
| 35 | 4.58 | K 37% | 1.52 | 1.40 | 1.81 | 1.58 |
| 36 | 4.65 | K 52% | 1.96 | 1.28 | 1.15 | 1.46 |
| 37 | 4.74 | K 45% | 2.79 | 3.57 | 1.35 | 2.57 |
| 38 | 4.76 | K 33% | 1.51 | 2.10 | 1.87 | 1.83 |
| 39 | 4.96 | O 39% | 1.31 | 1.30 | 2.38 | 1.66 |
| 40 | 5.01 | O 45% | 2.13 | 1.39 | 1.28 | 1.60 |
| 41 | 5.19 | O 47% | 1.29 | 0.92 | 1.44 | 1.22 |
| 42 | 5.24 | O 36% | 0.42 | 0.83 | 2.02 | 1.09 |
| 43 | 5.46 | F 50% | 1.68 | 1.37 | 1.17 | 1.41 |
| 44 | 5.58 | O 55% | 1.33 | 0.34 | 2.34 | 1.34 |
| 45 | 5.82 | O 54% | 0.03 | 0.94 | 1.60 | 0.85 |
| 46 | 6.14 | O 52% | 2.27 | 3.88 | 1.18 | 2.44 |
| 47 | 6.22 | F 57% | 0.51 | 1.15 | 3.14 | 1.60 |
| 48 | 6.55 | O 40% | 1.15 | 2.13 | 1.64 | 1.64 |
| 49 | 6.93 | O 35% | 0.53 | 1.27 | 1.28 | 1.03 |
| 50 | 7.09 | K 54% | 1.51 | 1.82 | 1.02 | 1.45 |
| 51 | 7.40 | Ca 61% | 0.75 | 1.03 | 1.26 | 1.02 |
| 52 | 8.70 | Ca 66% | 1.09 | 0.82 | 1.11 | 1.01 |
| 53 | 9.89 | F 88% | 1.78 | 2.51 | −0.11 | 1.39 |
| 54 | 10.32 | O 84% | 0.33 | 0.54 | −0.03 | 0.28 |
| 55 | 10.95 | O 49% | 1.14 | 1.50 | 0.19 | 0.94 |
| 56 | 11.02 | O 39% | 1.34 | 1.47 | 0.20 | 1.00 |
| 57 | 11.07 | O 88% | 0.54 | 0.53 | 0.14 | 0.40 |
| 58 | 11.26 | O 89% | 0.35 | 0.63 | 0.35 | 0.44 |
| 59 | 11.33 | O 88% | 0.38 | 0.32 | 0.39 | 0.37 |
| 60 | 11.63 | O 89% | 0.44 | 0.42 | 0.47 | 0.44 |
| 61 | 11.85 | O 86% | 0.59 | 0.72 | 0.30 | 0.54 |
| 62 | 12.09 | O 86% | 0.36 | 0.71 | 0.43 | 0.50 |
| 63 | 13.05 | O 74% | 0.30 | 0.25 | 0.21 | 0.25 |
| 64 | 13.57 | O 78% | 0.31 | 0.31 | 0.07 | 0.23 |
| 65 | 13.69 | O 76% | 0.21 | 0.39 | 0.13 | 0.24 |
| 66 | 13.92 | O 80% | 0.09 | 0.31 | 0.12 | 0.17 |
| 67 | 21.04 | O 81% | 0.42 | 0.87 | 0.27 | 0.52 |
| 68 | 21.11 | O 82% | 0.28 | 0.32 | 0.32 | 0.31 |
| 69 | 22.08 | O 83% | 0.52 | 0.48 | 0.20 | 0.40 |
| 70 | 22.93 | O 81% | 0.08 | 0.27 | 0.20 | 0.18 |
| 71 | 23.43 | O 83% | 0.20 | 0.00 | 0.15 | 0.12 |
| 72 | 23.57 | O 81% | −0.13 | 0.14 | 0.16 | 0.06 |
| 73 | 23.73 | O 83% | 0.15 | 0.22 | 0.22 | 0.20 |
| 74 | 24.17 | O 85% | −0.09 | 0.04 | 0.22 | 0.06 |
| 75 | 25.22 | O 89% | 0.18 | 0.15 | 0.30 | 0.21 |
| 76 | 25.34 | O 89% | 0.18 | 0.15 | 0.31 | 0.22 |
| 77 | 25.84 | O 86% | 0.23 | 0.37 | 0.22 | 0.28 |
| 78 | 25.98 | O 88% | 0.17 | 0.30 | 0.21 | 0.23 |

Over the whole mesh, with the branches numbered by frequency at each wave vector:

| Branch | Range (THz) | Mean γ | Its standard deviation | Heat capacity at 300 K (k) | Mostly |
| --- | --- | --- | --- | --- | --- |
| 1 | 0.21 to 1.33 | 1.39 | 0.86 | 0.998 | O 24% |
| 2 | 0.27 to 1.52 | 1.83 | 0.52 | 0.997 | Pb 33% |
| 3 | 0.42 to 1.61 | 1.62 | 0.55 | 0.996 | Pb 34% |
| 4 | 1.27 to 1.70 | 1.79 | 0.54 | 0.995 | Pb 38% |
| 5 | 1.56 to 1.86 | 1.69 | 0.37 | 0.994 | Pb 27% |
| 6 | 1.67 to 2.01 | 1.66 | 0.39 | 0.993 | K 28% |
| 7 | 1.84 to 2.16 | 1.76 | 0.28 | 0.992 | K 28% |
| 8 | 1.95 to 2.27 | 1.60 | 0.33 | 0.990 | O 31% |
| 9 | 2.11 to 2.37 | 1.61 | 0.22 | 0.989 | K 31% |
| 10 | 2.19 to 2.48 | 1.63 | 0.25 | 0.988 | K 34% |
| 11 | 2.31 to 2.54 | 1.67 | 0.27 | 0.987 | K 34% |
| 12 | 2.40 to 2.64 | 1.74 | 0.25 | 0.986 | K 39% |
| 13 | 2.54 to 2.74 | 1.69 | 0.26 | 0.985 | K 38% |
| 14 | 2.62 to 2.85 | 1.59 | 0.23 | 0.984 | K 35% |
| 15 | 2.73 to 2.94 | 1.57 | 0.24 | 0.983 | K 35% |
| 16 | 2.79 to 3.07 | 1.64 | 0.18 | 0.982 | K 37% |
| 17 | 2.86 to 3.22 | 1.70 | 0.18 | 0.981 | K 40% |
| 18 | 2.96 to 3.29 | 1.67 | 0.17 | 0.979 | K 41% |
| 19 | 3.04 to 3.37 | 1.71 | 0.18 | 0.978 | K 42% |
| 20 | 3.12 to 3.43 | 1.68 | 0.15 | 0.977 | K 42% |
| 21 | 3.18 to 3.49 | 1.63 | 0.19 | 0.976 | K 43% |
| 22 | 3.31 to 3.57 | 1.67 | 0.21 | 0.975 | K 43% |
| 23 | 3.43 to 3.65 | 1.70 | 0.23 | 0.973 | K 47% |
| 24 | 3.56 to 3.74 | 1.69 | 0.19 | 0.972 | K 45% |
| 25 | 3.67 to 3.82 | 1.67 | 0.18 | 0.971 | K 46% |
| 26 | 3.76 to 3.89 | 1.58 | 0.20 | 0.969 | K 44% |
| 27 | 3.85 to 4.01 | 1.65 | 0.19 | 0.968 | K 45% |
| 28 | 3.92 to 4.09 | 1.81 | 0.26 | 0.966 | K 49% |
| 29 | 4.03 to 4.19 | 1.81 | 0.27 | 0.965 | K 47% |
| 30 | 4.08 to 4.25 | 1.77 | 0.25 | 0.964 | K 48% |
| 31 | 4.16 to 4.34 | 1.82 | 0.22 | 0.962 | K 50% |
| 32 | 4.28 to 4.41 | 1.87 | 0.22 | 0.961 | K 52% |
| 33 | 4.36 to 4.53 | 1.83 | 0.20 | 0.959 | K 49% |
| 34 | 4.43 to 4.61 | 1.87 | 0.20 | 0.958 | K 45% |
| 35 | 4.50 to 4.73 | 1.82 | 0.19 | 0.956 | K 44% |
| 36 | 4.59 to 4.87 | 1.81 | 0.21 | 0.954 | K 42% |
| 37 | 4.72 to 4.93 | 1.78 | 0.19 | 0.952 | K 40% |
| 38 | 4.79 to 5.07 | 1.69 | 0.20 | 0.949 | K 40% |
| 39 | 4.95 to 5.21 | 1.58 | 0.18 | 0.947 | O 36% |
| 40 | 5.02 to 5.31 | 1.40 | 0.20 | 0.944 | O 34% |
| 41 | 5.20 to 5.44 | 1.31 | 0.16 | 0.941 | O 36% |
| 42 | 5.29 to 5.61 | 1.46 | 0.16 | 0.938 | O 36% |
| 43 | 5.45 to 5.73 | 1.52 | 0.18 | 0.936 | O 42% |
| 44 | 5.57 to 5.94 | 1.30 | 0.22 | 0.932 | O 48% |
| 45 | 5.82 to 6.12 | 1.40 | 0.36 | 0.927 | O 49% |
| 46 | 6.03 to 6.24 | 1.72 | 0.38 | 0.924 | O 44% |
| 47 | 6.15 to 6.44 | 1.49 | 0.30 | 0.919 | O 38% |
| 48 | 6.35 to 6.72 | 1.38 | 0.16 | 0.915 | O 34% |
| 49 | 6.58 to 7.04 | 1.17 | 0.12 | 0.907 | K 30% |
| 50 | 7.00 to 7.49 | 1.03 | 0.13 | 0.895 | O 32% |
| 51 | 7.34 to 8.22 | 0.86 | 0.10 | 0.884 | Ca 41% |
| 52 | 8.58 to 9.38 | 0.94 | 0.06 | 0.851 | Ca 65% |
| 53 | 9.89 to 10.14 | 1.44 | 0.07 | 0.812 | F 86% |
| 54 | 10.32 to 10.40 | 0.33 | 0.02 | 0.799 | O 82% |
| 55 | 10.84 to 10.98 | 0.71 | 0.15 | 0.780 | O 65% |
| 56 | 10.95 to 11.13 | 0.61 | 0.18 | 0.776 | O 70% |
| 57 | 11.07 to 11.26 | 0.60 | 0.12 | 0.772 | O 72% |
| 58 | 11.13 to 11.35 | 0.51 | 0.10 | 0.768 | O 79% |
| 59 | 11.30 to 11.56 | 0.52 | 0.09 | 0.764 | O 79% |
| 60 | 11.41 to 11.67 | 0.49 | 0.09 | 0.759 | O 83% |
| 61 | 11.71 to 11.95 | 0.53 | 0.08 | 0.748 | O 87% |
| 62 | 11.84 to 12.12 | 0.57 | 0.06 | 0.743 | O 85% |
| 63 | 13.05 to 13.29 | 0.26 | 0.01 | 0.700 | O 75% |
| 64 | 13.55 to 13.68 | 0.25 | 0.02 | 0.684 | O 77% |
| 65 | 13.68 to 13.93 | 0.21 | 0.03 | 0.676 | O 78% |
| 66 | 13.91 to 14.42 | 0.21 | 0.03 | 0.668 | O 78% |
| 67 | 20.97 to 21.17 | 0.36 | 0.05 | 0.419 | O 82% |
| 68 | 21.12 to 21.68 | 0.47 | 0.06 | 0.408 | O 82% |
| 69 | 22.10 to 23.07 | 0.29 | 0.08 | 0.367 | O 82% |
| 70 | 22.92 to 23.36 | 0.21 | 0.08 | 0.356 | O 82% |
| 71 | 23.22 to 23.56 | 0.15 | 0.08 | 0.348 | O 82% |
| 72 | 23.54 to 23.90 | 0.11 | 0.04 | 0.341 | O 82% |
| 73 | 23.73 to 24.37 | 0.14 | 0.03 | 0.331 | O 83% |
| 74 | 24.17 to 24.72 | 0.06 | 0.02 | 0.318 | O 85% |
| 75 | 25.18 to 25.36 | 0.23 | 0.01 | 0.297 | O 89% |
| 76 | 25.34 to 25.76 | 0.22 | 0.01 | 0.293 | O 88% |
| 77 | 25.79 to 25.99 | 0.24 | 0.01 | 0.282 | O 87% |
| 78 | 25.98 to 26.43 | 0.26 | 0.01 | 0.275 | O 86% |

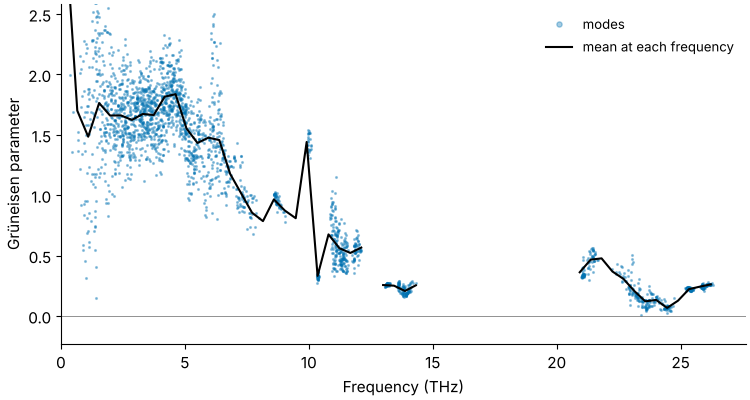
The volume Grüneisen parameters of 2,500 modes of ordering F3-1 picked at random from the mesh, of which 8 lie outside the plot. A positive one softens as the crystal swells. Modes with a negative one hold 0.1% of the heat capacity at 300 K.

#### Expansion to first order

Warming at a fixed cell builds up a thermal pressure, positive in compression, whose slope with temperature is Σ c·γᵢ/V over the modes, where c is a mode's heat capacity. Letting the cell yield turns that into α = S·Σ c·γ/V. At 300 K, Cv = 2.4788 k per atom and V = 16.917 Å³ per atom, so Cv/V = 2.0230 MPa/K.

| Direction | γ, weighted by heat capacity | Thermal pressure's slope (MPa/K) | α (10⁻⁶/K) |
| --- | --- | --- | --- |
| xx | 1.506 | 3.046 | 39.45 |
| yy | 1.275 | 2.579 | 11.33 |
| zz | 1.258 | 2.546 | 30.55 |
| yz | 0.023 | 0.046 | 3.21 |
| xz | −0.059 | −0.119 | 14.77 |
| xy | 0.102 | 0.206 | 11.31 |

The first three add up to a volume coefficient of 81.3×10⁻⁶/K, and the shears are engineering strains. The tensor's principal values are 10.2, 26.5, 44.6×10⁻⁶/K. Zero-point motion alone swells the static cell by 1.01% in volume. The heat capacity at constant pressure adds T·V·α·C·α, which is 0.0838 k per atom at 300 K.

| T (K) | γ = αBV/Cv | α along a (10⁻⁶/K) | along b | along c | α volume | Volume over the static one (%) | Cp (J/(K mol of atoms)) |
| --- | --- | --- | --- | --- | --- | --- | --- |
| 30 | 1.733 | 9.39 | 0.06 | 6.22 | 14.82 | 1.023 | 2.886 |
| 40 | 1.716 | 14.58 | 1.03 | 10.31 | 24.27 | 1.043 | 4.777 |
| 50 | 1.698 | 19.05 | 2.27 | 14.24 | 33.08 | 1.072 | 6.589 |
| 75 | 1.649 | 26.74 | 5.25 | 21.79 | 49.73 | 1.177 | 10.235 |
| 100 | 1.596 | 31.11 | 7.50 | 26.35 | 60.06 | 1.315 | 12.813 |
| 125 | 1.546 | 33.78 | 9.14 | 29.07 | 66.63 | 1.474 | 14.726 |
| 150 | 1.501 | 35.54 | 10.34 | 30.76 | 71.04 | 1.646 | 16.218 |
| 200 | 1.428 | 37.62 | 11.93 | 32.64 | 76.39 | 2.016 | 18.446 |
| 250 | 1.372 | 38.75 | 12.91 | 33.62 | 79.42 | 2.407 | 20.068 |
| 300 | 1.330 | 39.44 | 13.55 | 34.21 | 81.32 | 2.809 | 21.306 |
| 350 | 1.299 | 39.89 | 13.99 | 34.60 | 82.60 | 3.219 | 22.273 |
| 400 | 1.276 | 40.20 | 14.30 | 34.87 | 83.50 | 3.634 | 23.042 |
| 450 | 1.258 | 40.41 | 14.53 | 35.06 | 84.15 | 4.053 | 23.666 |
| 500 | 1.245 | 40.57 | 14.71 | 35.21 | 84.64 | 4.475 | 24.184 |
| 600 | 1.225 | 40.79 | 14.95 | 35.41 | 85.31 | 5.325 | 24.998 |

Under 30 K the mesh is too coarse for the few modes that count. By 700 K the strain from warming has passed 1.7% in the mean or 3% in one direction, and a theory of first order gives no value.

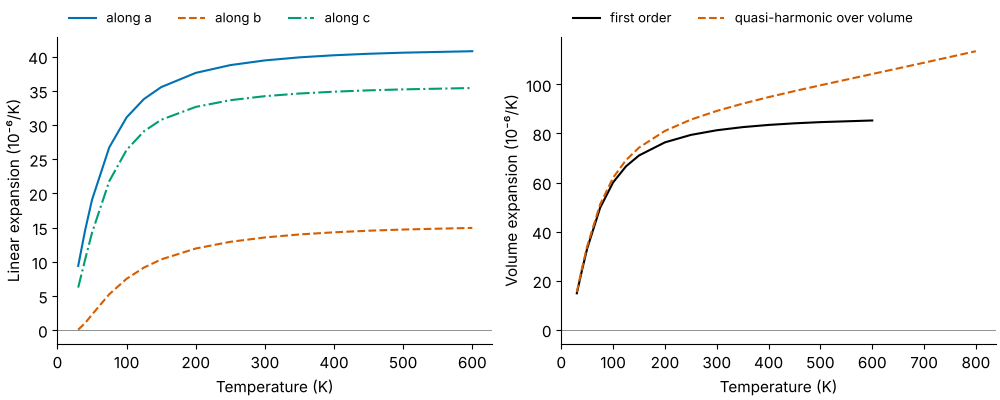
The coefficients of thermal expansion of ordering F3-1, along the conventional cell's axes to first order (left) and of its volume (right). The first-order curves end before the strain from warming passes 1.7% in the mean or 3% in one direction. The quasi-harmonic curve ends where its least free energy leaves the volumes in the fit, or at 1,000 K.

#### The quasi-harmonic approximation over volume

At each of these volumes the cell's shape and the atoms were relaxed in the static potential, and the phonons were calculated again. Energies are in meV per atom, the static one being measured from the static minimum.

| Change (%) | Volume (Å³/atom) | Static energy | Static pressure (GPa) | Lowest mode (THz) | Mean (THz) | Phonons' free energy at 0 K | 300 K | 600 K | 900 K | In the fit |
| --- | --- | --- | --- | --- | --- | --- | --- | --- | --- | --- |
| −3.5 | 16.325 | 2.32 | 1.306 | 0.22 | 8.684 | 53.87 | 9.36 | −103.36 | −253.71 | yes |
| −2.0 | 16.579 | 0.73 | 0.708 | 0.22 | 8.593 | 53.31 | 7.90 | −106.12 | −257.80 | yes |
| −1.0 | 16.748 | 0.18 | 0.343 | 0.22 | 8.535 | 52.95 | 6.94 | −107.93 | −260.48 | yes |
| 0.0 | 16.917 | 0.00 | 0.000 | 0.21 | 8.477 | 52.59 | 5.93 | −109.83 | −263.30 | yes |
| 1.0 | 17.086 | 0.17 | −0.319 | 0.20 | 8.421 | 52.24 | 4.97 | −111.66 | −266.01 | yes |
| 2.0 | 17.256 | 0.67 | −0.617 | 0.21 | 8.368 | 51.91 | 4.05 | −113.41 | −268.62 | yes |
| 3.5 | 17.509 | 1.97 | −1.026 | 0.19 | 8.290 | 51.43 | 2.61 | −116.15 | −272.68 | yes |
| 5.0 | 17.763 | 3.89 | −1.390 | 0.19 | 8.216 | 50.97 | 1.23 | −118.79 | −276.60 | yes |
| 7.0 | 18.101 | 7.29 | −1.814 | 0.17 | 8.127 | 50.41 | −0.48 | −122.06 | −281.47 | yes |
| 9.5 | 18.524 | 12.68 | −2.256 | 0.10 | 8.022 | 49.77 | −2.63 | −126.19 | −287.60 | yes |

The static energy is fitted by a third-order Birch–Murnaghan curve, which gives the calculated pressures within 0.01 GPa, and the phonons' free energy by a parabola, which misses it at 300 K by at most 0.042 meV per atom. Their sum F is least at the equilibrium volume. There B = V·∂²F/∂V², α = (∂s/∂V)/B with s the entropy, and Cp = Cv + T·V·B·α².

| T (K) | Volume (Å³/atom) | B (GPa) | α volume (10⁻⁶/K) | The same to first order | Cp (J/(K mol of atoms)) |
| --- | --- | --- | --- | --- | --- |
| 0 | 17.0861 | 32.1 | 0.0 | 0.0 | 0.000 |
| 50 | 17.0971 | 31.9 | 34.0 | 33.1 | 6.734 |
| 75 | 17.1153 | 31.7 | 51.1 | 49.7 | 10.383 |
| 100 | 17.1400 | 31.4 | 62.0 | 60.1 | 12.949 |
| 125 | 17.1680 | 31.1 | 69.2 | 66.6 | 14.850 |
| 150 | 17.1988 | 30.8 | 74.2 | 71.0 | 16.332 |
| 200 | 17.2659 | 30.1 | 81.1 | 76.4 | 18.550 |
| 250 | 17.3385 | 29.5 | 85.7 | 79.4 | 20.172 |
| 300 | 17.4144 | 28.8 | 89.2 | 81.3 | 21.416 |
| 350 | 17.4935 | 28.1 | 92.2 | 82.6 | 22.395 |
| 400 | 17.5754 | 27.5 | 94.8 | 83.5 | 23.182 |
| 450 | 17.6601 | 26.8 | 97.3 | 84.1 | 23.831 |
| 500 | 17.7470 | 26.1 | 99.7 | 84.6 | 24.379 |
| 600 | 17.9290 | 24.8 | 104.3 | 85.3 | 25.272 |
| 700 | 18.1214 | 23.5 | 108.9 | none | 26.003 |
| 800 | 18.3237 | 22.3 | 113.6 | none | 26.647 |

By 900 K the least free energy has left the volumes in the fit, and no value is given.

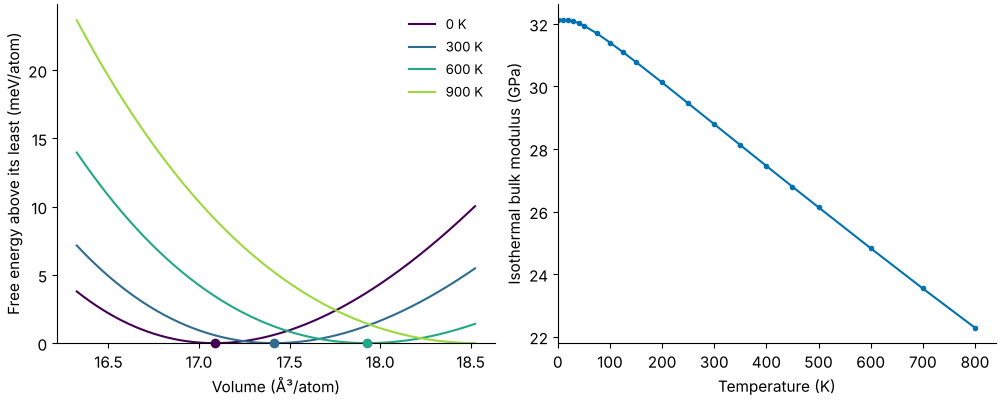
The fitted quasi-harmonic free energy of ordering F3-1 against volume, each curve measured from its own lowest value, with a dot on each minimum that lies inside the range (left). The bulk modulus is the curvature at the minimum (right).

#### Error bars

The first-order calculation was repeated with a supercell of 1040 atoms, a mesh of 6×6×6 and strains of ±1.0%. Its lowest mode is 0.27 THz. At 300 K the two runs give the following.

| Run | α along a (10⁻⁶/K) | along b | along c | α volume | γ = αBV/Cv | Static B (GPa) | Cp (J/(K mol of atoms)) | Entropy (J/(K mol of atoms)) |
| --- | --- | --- | --- | --- | --- | --- | --- | --- |
| Main | 39.44 | 13.55 | 34.21 | 81.32 | 1.33 | 33.09 | 21.31 | 28.81 |
| Repeated | 38.15 | 14.15 | 35.72 | 80.75 | 1.32 | 33.13 | 21.31 | 28.82 |

The fit over volume was repeated without an outer volume.

| Fit | B (GPa) | α volume (10⁻⁶/K) |
| --- | --- | --- |
| All volumes | 28.79 | 89.20 |
| Without the smallest | 28.98 | 88.90 |
| Without the largest | 28.79 | 89.39 |

The potential was tested against r²SCAN+rVV10 in a cell of 26 atoms of ordering F3-1, at rest and with every atom moved at random by about 0.06 Å along each axis, one way and then the opposite way. The part of the forces that changes sign is harmonic, and the part that keeps its sign is anharmonic.

| Part | DFT's rms force (eV/Å) | The potential's over DFT's, by least squares | Rms miss |
| --- | --- | --- | --- |
| Harmonic | 1.5225 | 0.99 | 3% |
| Anharmonic | 0.3687 | 0.99 | 3% |

Scaling each set of constants to match DFT gives a further row. The expansion goes as the cubic constants over the square of the harmonic ones, γ as their plain ratio, B as the harmonic ones, and the entropy as −1.5R times their logarithm.

| Value | Source | Arithmetic | Change |
| --- | --- | --- | --- |
| Volume expansion, first order (10⁻⁶/K) | supercell, mesh and strain | 80.75 − 81.32 | −0.57 |
| Volume expansion, first order (10⁻⁶/K) | the two theories | 89.20 − 81.32 | 7.88 |
| Volume expansion, first order (10⁻⁶/K) | the potential against DFT | 81.32 × (0.99²/0.99 − 1) | −0.81 |
| Volume expansion, quasi-harmonic over volume (10⁻⁶/K) | the two theories | 81.32 − 89.20 | −7.88 |
| Volume expansion, quasi-harmonic over volume (10⁻⁶/K) | the fit's range | 88.90 − 89.20 | −0.30 |
| Volume expansion, quasi-harmonic over volume (10⁻⁶/K) | the potential against DFT | 89.20 × (0.99²/0.99 − 1) | −0.89 |
| Grüneisen parameter, αBV/Cv | supercell, mesh and strain | 1.32 − 1.33 | −0.01 |
| Grüneisen parameter, αBV/Cv | the two theories | 7.88 × 0.0164, which is BV/Cv in 10⁶ K | 0.13 |
| Grüneisen parameter, αBV/Cv | the potential against DFT | 1.33 × (0.99/0.99 − 1) | 0.00 |
| Cp (J/(K mol of atoms)) | supercell, mesh and strain | 21.31 − 21.31 | 0.00 |
| Cp (J/(K mol of atoms)) | the expansion's bar | 2 × 7.94/81.32 × 0.70, which is Cp − Cv | 0.14 |
| Vibrational entropy (J/(K mol of atoms)) | supercell, mesh and strain | 28.82 − 28.81 | 0.01 |
| Vibrational entropy (J/(K mol of atoms)) | the potential against DFT | 1.5R × ln 0.99 | −0.13 |
| Static bulk modulus (GPa) | supercell, mesh and strain | 33.13 − 33.09 | 0.04 |
| Static bulk modulus (GPa) | the potential against DFT | 33.09 × (1/0.99 − 1) | 0.33 |
| Bulk modulus, quasi-harmonic over volume (GPa) | the fit's range | 28.98 − 28.79 | 0.19 |
| Bulk modulus, quasi-harmonic over volume (GPa) | the potential against DFT | 28.79 × (1/0.99 − 1) | 0.29 |

A value's bar is the root of the sum of the squares of its changes, and at least one in the last place that is printed.

### Ordering F3-9

The ordering (P-1, 52 atoms) was taken from DFT and relaxed again in the learned potential, since phonons need a structure at rest in the forces that are used. Its volume went from 16.811 to 16.913 Å³ per atom, a change of 0.6%, and the furthest that an atom moved within the cell was 0.066 Å. The conventional cell is then a = 9.557, b = 9.721 and c = 11.211 Å, with α = 104.1°, β = 91.8° and γ = 117.9°.

The force constants come from moving each of the 52 atoms of the primitive cell by ±0.02 Å along three axes, in a supercell of 416 atoms whose shortest repeat is 19.9 Å. On a mesh of 8×8×6 wave vectors, which avoids Γ, the frequencies reach 26.31 THz and average 8.45 THz. The lowest is 0.18 THz, so none is imaginary.

The mesh's modes are spread as follows, per atom of the crystal. Each mode is divided among the elements by their shares of its kinetic energy.

| Frequency (THz) | All | O | F | K | Ca | Se | Pb |
| --- | --- | --- | --- | --- | --- | --- | --- |
| 0.00 to 0.88 | 0.0258 | 0.0085 | 0.0006 | 0.0057 | 0.0006 | 0.0066 | 0.0039 |
| 0.88 to 1.75 | 0.1612 | 0.0404 | 0.0038 | 0.0333 | 0.0028 | 0.0355 | 0.0454 |
| 1.75 to 2.63 | 0.2840 | 0.0836 | 0.0088 | 0.0828 | 0.0062 | 0.0687 | 0.0340 |
| 2.63 to 3.51 | 0.3866 | 0.1090 | 0.0102 | 0.1693 | 0.0058 | 0.0786 | 0.0138 |
| 3.51 to 4.39 | 0.4028 | 0.1155 | 0.0201 | 0.1835 | 0.0049 | 0.0707 | 0.0082 |
| 4.39 to 5.26 | 0.3131 | 0.1085 | 0.0438 | 0.1193 | 0.0050 | 0.0319 | 0.0046 |
| 5.26 to 6.14 | 0.1814 | 0.0727 | 0.0384 | 0.0469 | 0.0032 | 0.0180 | 0.0022 |
| 6.14 to 7.02 | 0.1320 | 0.0411 | 0.0372 | 0.0339 | 0.0111 | 0.0069 | 0.0018 |
| 7.02 to 7.89 | 0.0714 | 0.0196 | 0.0059 | 0.0123 | 0.0294 | 0.0038 | 0.0004 |
| 7.89 to 8.77 | 0.0353 | 0.0070 | 0.0017 | 0.0009 | 0.0232 | 0.0024 | 0.0001 |
| 8.77 to 9.65 | 0.0064 | 0.0008 | 0.0006 | 0.0003 | 0.0040 | 0.0006 | 0.0000 |
| 9.65 to 10.52 | 0.0385 | 0.0021 | 0.0335 | 0.0012 | 0.0008 | 0.0008 | 0.0000 |
| 10.52 to 11.40 | 0.2228 | 0.1781 | 0.0134 | 0.0014 | 0.0083 | 0.0215 | 0.0001 |
| 11.40 to 12.28 | 0.1234 | 0.0911 | 0.0119 | 0.0006 | 0.0088 | 0.0106 | 0.0003 |
| 12.28 to 13.16 | 0.0250 | 0.0186 | 0.0001 | 0.0001 | 0.0002 | 0.0060 | 0.0000 |
| 13.16 to 14.03 | 0.1122 | 0.0863 | 0.0005 | 0.0004 | 0.0007 | 0.0240 | 0.0003 |
| 14.03 to 14.91 | 0.0166 | 0.0131 | 0.0002 | 0.0001 | 0.0001 | 0.0031 | 0.0001 |
| 20.17 to 21.05 | 0.0196 | 0.0161 | 0.0000 | 0.0000 | 0.0000 | 0.0035 | 0.0000 |
| 21.05 to 21.93 | 0.0559 | 0.0460 | 0.0000 | 0.0000 | 0.0000 | 0.0098 | 0.0000 |
| 21.93 to 22.80 | 0.0362 | 0.0296 | 0.0000 | 0.0000 | 0.0000 | 0.0065 | 0.0000 |
| 22.80 to 23.68 | 0.0705 | 0.0580 | 0.0001 | 0.0000 | 0.0000 | 0.0124 | 0.0000 |
| 23.68 to 24.56 | 0.1009 | 0.0830 | 0.0001 | 0.0000 | 0.0000 | 0.0177 | 0.0000 |
| 24.56 to 25.43 | 0.0536 | 0.0464 | 0.0000 | 0.0000 | 0.0000 | 0.0070 | 0.0000 |
| 25.43 to 26.31 | 0.1249 | 0.1096 | 0.0001 | 0.0001 | 0.0001 | 0.0150 | 0.0000 |

#### Heat capacity and entropy

With x = hν/kT, a mode adds k·x²eˣ/(eˣ − 1)² to the heat capacity, k[x/(eˣ − 1) − ln(1 − e⁻ˣ)] to the entropy, and hν/2 + kT ln(1 − e⁻ˣ) to the free energy. These are averaged over the mesh, and given per atom. The mean square frequency is 126.55 THz², which corresponds to a Debye temperature of (h/k)·√(5⟨ν²⟩/3) = 697 K.

| T (K) | Free energy (meV) | Energy (meV) | Entropy (k) | Cv (k) | Cv (J/(g K)) |
| --- | --- | --- | --- | --- | --- |
| 0 | 52.42 | 52.42 | 0.0000 | 0.0000 | 0.0000 |
| 30 | 52.30 | 52.71 | 0.1561 | 0.3554 | 0.0747 |
| 40 | 52.11 | 53.11 | 0.2897 | 0.5847 | 0.1230 |
| 50 | 51.80 | 53.71 | 0.4440 | 0.8029 | 0.1689 |
| 75 | 50.40 | 55.94 | 0.8567 | 1.2353 | 0.2598 |
| 100 | 48.12 | 58.94 | 1.2557 | 1.5357 | 0.3230 |
| 125 | 45.01 | 62.50 | 1.6232 | 1.7555 | 0.3693 |
| 150 | 41.15 | 66.47 | 1.9588 | 1.9247 | 0.4049 |
| 200 | 31.40 | 75.33 | 2.5488 | 2.1730 | 0.4571 |
| 250 | 19.31 | 85.09 | 3.0536 | 2.3494 | 0.4942 |
| 300 | 5.18 | 95.51 | 3.4941 | 2.4802 | 0.5217 |
| 350 | −10.73 | 106.42 | 3.8842 | 2.5789 | 0.5425 |
| 400 | −28.23 | 117.70 | 4.2337 | 2.6542 | 0.5583 |
| 450 | −47.17 | 129.27 | 4.5498 | 2.7124 | 0.5705 |
| 500 | −67.40 | 141.06 | 4.8380 | 2.7579 | 0.5801 |
| 600 | −111.34 | 165.12 | 5.3470 | 2.8227 | 0.5937 |
| 700 | −159.35 | 189.64 | 5.7856 | 2.8653 | 0.6027 |
| 800 | −210.90 | 214.47 | 6.1702 | 2.8946 | 0.6088 |
| 900 | −265.57 | 239.50 | 6.5124 | 2.9154 | 0.6132 |
| 1000 | −323.04 | 264.70 | 6.8204 | 2.9307 | 0.6164 |

#### Stiffness

The cell was strained by ±0.6% in each of the six Voigt directions, with shears as engineering strains, and its atoms were relaxed each time. x, y and z are the Cartesian axes in which the conventional cell's unit vectors are a = (1.000, 0.000, 0.000), b = (−0.469, 0.883, 0.000), c = (−0.032, −0.292, 0.956). Stresses are in GPa, and positive in tension.

| Strain | xx | yy | zz | yz | xz | xy | Energy (meV/atom) | Largest shift (Å) |
| --- | --- | --- | --- | --- | --- | --- | --- | --- |
| +xx | 0.363 | 0.130 | 0.141 | 0.009 | 0.016 | 0.029 | 0.117 | 0.018 |
| −xx | −0.387 | −0.135 | −0.145 | −0.009 | −0.016 | −0.029 | 0.122 | 0.018 |
| +yy | 0.128 | 0.285 | 0.119 | 0.009 | −0.006 | 0.038 | 0.091 | 0.026 |
| −yy | −0.137 | −0.300 | −0.126 | −0.009 | 0.007 | −0.040 | 0.094 | 0.024 |
| +zz | 0.138 | 0.118 | 0.398 | 0.049 | −0.009 | 0.024 | 0.127 | 0.029 |
| −zz | −0.147 | −0.127 | −0.410 | −0.054 | 0.012 | −0.025 | 0.130 | 0.029 |
| +yz | 0.009 | 0.007 | 0.051 | 0.101 | 0.020 | −0.009 | 0.032 | 0.015 |
| −yz | −0.010 | −0.011 | −0.052 | −0.100 | −0.019 | 0.009 | 0.032 | 0.015 |
| +xz | 0.015 | −0.007 | −0.012 | 0.020 | 0.129 | 0.008 | 0.041 | 0.015 |
| −xz | −0.017 | 0.005 | 0.009 | −0.019 | −0.129 | −0.008 | 0.041 | 0.014 |
| +xy | 0.028 | 0.038 | 0.024 | −0.009 | 0.008 | 0.111 | 0.035 | 0.009 |
| −xy | −0.029 | −0.040 | −0.025 | 0.008 | −0.008 | −0.111 | 0.035 | 0.008 |

Each column of the stiffness is the difference between two such stresses over 0.012. So C₁₁ = (0.363 − (−0.387))/0.012 = 62.5 GPa. Making the matrix symmetric and giving it the relaxed structure's symmetry changes no entry by more than 0.1 GPa.

| C (GPa) | xx | yy | zz | yz | xz | xy |
| --- | --- | --- | --- | --- | --- | --- |
| xx | 62.5 | 22.1 | 23.8 | 1.5 | 2.7 | 4.8 |
| yy | 22.1 | 48.7 | 20.4 | 1.5 | −1.0 | 6.5 |
| zz | 23.8 | 20.4 | 67.3 | 8.6 | −1.8 | 4.1 |
| yz | 1.5 | 1.5 | 8.6 | 16.8 | 3.3 | −1.4 |
| xz | 2.7 | −1.0 | −1.8 | 3.3 | 21.5 | 1.4 |
| xy | 4.8 | 6.5 | 4.1 | −1.4 | 1.4 | 18.5 |

Its least eigenvalue is 12.4 GPa, so it resists every strain. Its inverse is the compliance S, and one over the sum of S's upper left nine entries is the static bulk modulus under even pressure, 31.2 GPa.

#### Grüneisen parameters

The force constants were calculated again in each of the twelve strained cells. A mode with eigenvector e and angular frequency ω then has γᵢ = −⟨e|∂D/∂εᵢ|e⟩/(2ω²) = −∂ln ω/∂εᵢ, where D is the dynamical matrix, and its volume parameter is the mean of γ along x, y and z. The optical modes at Γ are these. Modes within 0.005 THz share their mean. No separate long-range electric term is added to the phonons, so the splitting of longitudinal from transverse optical modes is missing at Γ and rough near it.

| Mode | THz | Mostly | γ xx | γ yy | γ zz | γ volume |
| --- | --- | --- | --- | --- | --- | --- |
| 4 | 1.10 | O 53% | −0.85 | 5.04 | −3.58 | 0.20 |
| 5 | 1.15 | K 41% | 5.85 | 0.86 | −0.23 | 2.16 |
| 6 | 1.31 | Pb 58% | 1.89 | 3.46 | 3.04 | 2.80 |
| 7 | 1.46 | O 39% | 4.01 | 1.85 | 2.61 | 2.82 |
| 8 | 1.68 | Pb 40% | 1.39 | 1.70 | 0.75 | 1.28 |
| 9 | 1.70 | Pb 44% | 1.20 | 2.09 | 0.86 | 1.38 |
| 10 | 1.78 | Se 31% | 1.76 | 1.01 | 2.05 | 1.61 |
| 11 | 1.80 | O 31% | 1.78 | 3.22 | 0.01 | 1.67 |
| 12 | 1.89 | O 32% | 3.02 | 2.85 | 1.00 | 2.29 |
| 13 | 1.90 | O 31% | 2.21 | 2.07 | 2.64 | 2.31 |
| 14 | 2.04 | O 30% | 1.42 | 1.58 | 0.78 | 1.26 |
| 15 | 2.06 | Se 33% | 0.43 | 1.91 | 0.55 | 0.96 |
| 16 | 2.16 | K 35% | 1.34 | 2.76 | 0.98 | 1.69 |
| 17 | 2.19 | K 37% | 0.95 | 2.31 | 1.96 | 1.74 |
| 18 | 2.24 | O 29% | 1.98 | 3.04 | 2.57 | 2.53 |
| 19 | 2.25 | K 27% | 0.29 | 1.14 | 0.94 | 0.79 |
| 20 | 2.36 | K 34% | 1.08 | 2.00 | 2.61 | 1.90 |
| 21 | 2.37 | O 40% | 1.94 | 1.16 | 0.81 | 1.31 |
| 22 | 2.46 | K 34% | 1.10 | 2.25 | 1.91 | 1.75 |
| 23 | 2.51 | K 48% | 2.49 | 1.77 | 1.76 | 2.01 |
| 24 | 2.54 | Se 36% | 1.42 | 2.39 | 0.50 | 1.43 |
| 25 | 2.58 | Se 39% | 1.86 | 1.76 | 0.86 | 1.50 |
| 26 | 2.60 | K 42% | 0.87 | 2.21 | 2.85 | 1.98 |
| 27 | 2.64 | Se 30% | 1.63 | 2.43 | 2.08 | 2.05 |
| 28 | 2.72 | K 40% | 0.87 | 1.55 | 2.33 | 1.58 |
| 29 | 2.76 | O 39% | 1.18 | 2.18 | 2.49 | 1.95 |
| 30 | 2.88 | K 37% | 1.63 | 1.82 | 1.38 | 1.61 |
| 31 | 2.91 | O 44% | 1.18 | 0.88 | 0.47 | 0.84 |
| 32 | 2.98 | K 46% | 2.46 | 1.95 | 4.03 | 2.81 |
| 33 | 2.99 | K 49% | 0.82 | 1.47 | 1.70 | 1.33 |
| 34 | 3.02 | K 47% | 0.88 | 0.95 | 1.93 | 1.26 |
| 35 | 3.07 | K 47% | 1.31 | 1.87 | 0.57 | 1.25 |
| 36 | 3.08 | K 43% | 1.18 | 0.80 | 1.55 | 1.18 |
| 37 | 3.11 | K 51% | 1.53 | 0.97 | 2.60 | 1.70 |
| 38 | 3.15 | K 54% | 1.12 | −0.06 | 1.58 | 0.88 |
| 39 | 3.19 | K 53% | 1.91 | 1.45 | 2.24 | 1.87 |
| 40 | 3.23 | K 54% | 1.30 | 0.99 | 1.76 | 1.35 |
| 41 | 3.27 | O 38% | 1.23 | 2.05 | 2.84 | 2.04 |
| 42 | 3.45 | K 68% | 1.40 | 0.69 | 2.33 | 1.47 |
| 43 | 3.47 | K 44% | 1.73 | 1.62 | 2.52 | 1.96 |
| 44 | 3.50 | K 58% | 2.03 | 1.38 | 3.29 | 2.23 |
| 45 | 3.52 | K 52% | 1.78 | 0.82 | 2.29 | 1.63 |
| 46 | 3.55 | O 33% | 1.07 | 1.60 | 2.11 | 1.59 |
| 47 | 3.56 | K 46% | 1.52 | 1.03 | 2.86 | 1.81 |
| 48 | 3.61 | K 48% | 1.36 | 1.23 | 2.27 | 1.62 |
| 49 | 3.63 | K 44% | 1.77 | 1.69 | 2.01 | 1.82 |
| 50 | 3.71 | K 59% | 1.42 | 1.56 | 2.37 | 1.79 |
| 51 | 3.74 | Se 37% | 1.56 | 1.47 | 1.66 | 1.56 |
| 52 | 3.74 | K 35% | 1.38 | 1.44 | 2.11 | 1.64 |
| 53 | 3.85 | K 38% | 1.52 | 1.92 | 2.57 | 2.00 |
| 54 | 3.88 | K 47% | 1.55 | 1.25 | 1.67 | 1.49 |
| 55 | 3.89 | K 57% | 1.71 | 1.44 | 2.84 | 2.00 |
| 56 | 3.97 | K 35% | 1.72 | 1.95 | 2.98 | 2.22 |
| 57 | 3.98 | O 30% | 1.14 | 1.62 | 2.23 | 1.67 |
| 58 | 4.03 | K 48% | 0.66 | 1.38 | 2.32 | 1.45 |
| 59 | 4.08 | K 47% | 1.32 | 1.90 | 3.25 | 2.16 |
| 60 | 4.14 | K 53% | 1.44 | 1.28 | 3.28 | 2.00 |
| 61 | 4.18 | O 39% | 1.11 | 1.14 | 1.97 | 1.41 |
| 62 | 4.21 | O 38% | 1.06 | 2.05 | 2.49 | 1.87 |
| 63 | 4.27 | K 53% | 0.96 | 1.06 | 1.36 | 1.13 |
| 64 | 4.28 | K 56% | 1.66 | 1.36 | 2.52 | 1.85 |
| 65 | 4.29 | K 45% | 1.14 | 2.05 | 2.31 | 1.84 |
| 66 | 4.32 | K 53% | 1.16 | 1.13 | 2.00 | 1.43 |
| 67 | 4.39 | K 54% | 1.34 | 0.88 | 1.96 | 1.39 |
| 68 | 4.42 | K 47% | 0.78 | 1.39 | 1.16 | 1.11 |
| 69 | 4.52 | K 48% | 1.26 | 1.75 | 2.07 | 1.69 |
| 70 | 4.57 | K 47% | 1.58 | 1.43 | 3.09 | 2.03 |
| 71 | 4.58 | K 39% | 1.34 | 2.23 | 3.02 | 2.20 |
| 72 | 4.59 | K 66% | 1.57 | 2.38 | 2.27 | 2.07 |
| 73 | 4.65 | O 37% | 0.92 | 1.33 | 1.66 | 1.30 |
| 74 | 4.67 | K 52% | 1.66 | 2.93 | 2.78 | 2.46 |
| 75 | 4.73 | O 43% | 1.41 | 1.58 | 2.02 | 1.67 |
| 76 | 4.74 | O 46% | 1.48 | 1.54 | 2.83 | 1.95 |
| 77 | 4.82 | O 37% | 1.28 | 1.62 | 1.75 | 1.55 |
| 78 | 4.91 | F 43% | 0.44 | 1.14 | 1.88 | 1.15 |
| 79 | 4.96 | O 52% | 1.33 | 1.68 | 2.19 | 1.73 |
| 80 | 5.01 | O 48% | 1.59 | 2.39 | 1.77 | 1.92 |
| 81 | 5.07 | K 41% | 1.59 | 3.08 | 1.92 | 2.20 |
| 82 | 5.17 | K 52% | 0.74 | 1.10 | 1.70 | 1.18 |
| 83 | 5.27 | O 45% | 0.96 | 1.38 | 0.98 | 1.11 |
| 84 | 5.42 | F 39% | 0.15 | 1.39 | 1.41 | 0.98 |
| 85 | 5.47 | O 66% | 1.50 | 1.68 | 1.41 | 1.53 |
| 86 | 5.55 | O 35% | 0.63 | 1.41 | 1.94 | 1.33 |
| 87 | 5.64 | F 39% | 0.50 | 2.23 | 1.31 | 1.34 |
| 88 | 5.71 | O 58% | 0.36 | 1.94 | 1.55 | 1.28 |
| 89 | 5.88 | O 45% | 0.41 | 1.89 | 0.40 | 0.90 |
| 90 | 5.99 | O 42% | 0.38 | 1.95 | 0.60 | 0.98 |
| 91 | 6.09 | K 45% | 0.34 | 1.96 | 1.03 | 1.11 |
| 92 | 6.14 | K 47% | 0.66 | 1.34 | 1.53 | 1.18 |
| 93 | 6.16 | O 40% | 1.21 | 1.54 | 0.86 | 1.21 |
| 94 | 6.31 | F 66% | 0.65 | 3.17 | 0.53 | 1.45 |
| 95 | 6.50 | O 65% | 0.83 | 0.17 | 1.46 | 0.82 |
| 96 | 6.64 | F 44% | 0.47 | 2.30 | 0.83 | 1.20 |
| 97 | 6.99 | O 34% | 1.27 | 0.98 | 0.38 | 0.88 |
| 98 | 7.05 | O 32% | 2.10 | 0.56 | 0.75 | 1.14 |
| 99 | 7.09 | K 52% | 2.75 | 0.85 | 0.39 | 1.33 |
| 100 | 7.29 | K 36% | 1.98 | 0.83 | 0.20 | 1.00 |
| 101 | 7.49 | Ca 76% | −0.13 | 1.11 | 1.54 | 0.84 |
| 102 | 7.58 | Ca 65% | 0.15 | 0.91 | 2.05 | 1.04 |
| 103 | 8.36 | Ca 66% | 0.07 | 1.76 | −0.01 | 0.60 |
| 104 | 8.58 | Ca 69% | 0.18 | 1.59 | 0.86 | 0.88 |
| 105 | 10.15 | F 89% | 4.13 | −0.05 | 0.01 | 1.36 |
| 106 | 10.35 | F 90% | 4.05 | −0.08 | 0.04 | 1.34 |
| 107 | 10.57 | O 84% | 0.28 | 0.33 | 0.73 | 0.45 |
| 108 | 10.64 | O 86% | 0.34 | 0.44 | 0.63 | 0.47 |
| 109 | 10.70 | O 89% | 0.40 | 0.16 | 0.72 | 0.43 |
| 110 | 10.71 | O 87% | 0.43 | 0.25 | 0.78 | 0.49 |
| 111 | 10.81 | O 84% | 0.37 | 0.37 | 0.63 | 0.46 |
| 112 | 10.87 | O 88% | 0.34 | 0.29 | 0.54 | 0.39 |
| 113 | 11.08 | O 85% | 0.51 | 0.26 | 1.09 | 0.62 |
| 114 | 11.13 | O 89% | 0.36 | 0.11 | 1.07 | 0.51 |
| 115 | 11.19 | O 48% | 2.18 | 0.20 | 0.34 | 0.91 |
| 116 | 11.20 | O 75% | 0.94 | 0.20 | 0.97 | 0.70 |
| 117 | 11.23 | O 42% | 2.42 | 0.20 | 0.50 | 1.04 |
| 118 | 11.28 | O 54% | 1.89 | 0.20 | 0.49 | 0.86 |
| 119 | 11.48 | O 81% | 0.64 | 0.37 | 0.56 | 0.53 |
| 120 | 11.52 | O 80% | 0.61 | 0.24 | 0.67 | 0.50 |
| 121 | 11.58 | O 70% | 1.03 | 0.18 | 0.80 | 0.67 |
| 122 | 11.69 | O 84% | 0.45 | 0.23 | 0.82 | 0.50 |
| 123 | 12.02 | O 85% | 0.52 | 0.27 | 0.45 | 0.41 |
| 124 | 12.14 | O 87% | 0.52 | 0.46 | 0.37 | 0.45 |
| 125 | 12.87 | O 74% | 0.14 | 0.27 | 0.33 | 0.25 |
| 126 | 13.14 | O 75% | 0.13 | 0.35 | 0.42 | 0.30 |
| 127 | 13.21 | O 75% | 0.26 | 0.07 | 0.15 | 0.16 |
| 128 | 13.50 | O 76% | 0.21 | 0.06 | 0.22 | 0.16 |
| 129 | 13.62 | O 77% | 0.16 | 0.00 | 0.26 | 0.14 |
| 130 | 13.75 | O 76% | 0.14 | 0.15 | 0.25 | 0.18 |
| 131 | 13.98 | O 80% | 0.28 | −0.05 | 0.21 | 0.15 |
| 132 | 13.99 | O 79% | 0.26 | −0.08 | 0.09 | 0.09 |
| 133 | 20.97 | O 82% | 0.26 | 0.23 | 0.09 | 0.19 |
| 134 | 21.12 | O 82% | 0.29 | 0.25 | 0.06 | 0.20 |
| 135 | 21.23 | O 82% | 0.37 | 0.10 | 0.35 | 0.27 |
| 136 | 21.49 | O 82% | 0.40 | 0.13 | 0.52 | 0.35 |
| 137 | 22.34 | O 81% | 0.38 | 0.21 | 0.24 | 0.27 |
| 138 | 22.38 | O 82% | 0.41 | 0.13 | 0.41 | 0.32 |
| 139 | 22.88 | O 82% | 0.33 | 0.08 | 0.23 | 0.21 |
| 140 | 23.04 | O 83% | 0.24 | 0.11 | 0.18 | 0.18 |
| 141 | 23.53 | O 82% | 0.06 | 0.27 | 0.50 | 0.28 |
| 142 | 23.56 | O 82% | 0.08 | 0.23 | 0.33 | 0.21 |
| 143 | 23.76 | O 82% | 0.32 | 0.15 | 0.00 | 0.16 |
| 144 | 23.76 | O 82% | 0.32 | 0.15 | 0.00 | 0.16 |
| 145 | 24.03 | O 83% | 0.24 | 0.13 | 0.04 | 0.14 |
| 146 | 24.27 | O 82% | 0.09 | 0.22 | 0.46 | 0.26 |
| 147 | 24.40 | O 82% | 0.28 | 0.11 | −0.03 | 0.12 |
| 148 | 25.18 | O 88% | 0.15 | 0.22 | 0.11 | 0.16 |
| 149 | 25.22 | O 88% | 0.15 | 0.22 | 0.14 | 0.17 |
| 150 | 25.36 | O 86% | 0.12 | 0.26 | 0.16 | 0.18 |
| 151 | 25.56 | O 89% | 0.12 | 0.23 | 0.43 | 0.26 |
| 152 | 25.63 | O 89% | 0.11 | 0.19 | 0.31 | 0.20 |
| 153 | 25.67 | O 88% | 0.12 | 0.27 | 0.30 | 0.23 |
| 154 | 25.78 | O 87% | 0.08 | 0.19 | 0.43 | 0.23 |
| 155 | 26.03 | O 86% | 0.05 | 0.19 | 0.39 | 0.21 |
| 156 | 26.12 | O 89% | 0.11 | 0.16 | 0.40 | 0.22 |

Over the whole mesh, with the branches numbered by frequency at each wave vector:

| Branch | Range (THz) | Mean γ | Its standard deviation | Heat capacity at 300 K (k) | Mostly |
| --- | --- | --- | --- | --- | --- |
| 1 | 0.18 to 0.96 | −0.97 | 2.40 | 0.999 | O 37% |
| 2 | 0.24 to 1.16 | 1.18 | 0.61 | 0.998 | Pb 26% |
| 3 | 0.41 to 1.23 | 1.29 | 0.70 | 0.998 | O 27% |
| 4 | 0.93 to 1.32 | 1.73 | 0.75 | 0.997 | Pb 30% |
| 5 | 1.16 to 1.42 | 1.73 | 0.57 | 0.996 | Pb 30% |
| 6 | 1.25 to 1.48 | 1.87 | 0.66 | 0.996 | Pb 34% |
| 7 | 1.35 to 1.59 | 2.07 | 0.67 | 0.995 | Pb 29% |
| 8 | 1.48 to 1.67 | 1.98 | 0.53 | 0.995 | Pb 27% |
| 9 | 1.55 to 1.74 | 2.10 | 0.50 | 0.994 | Pb 28% |
| 10 | 1.66 to 1.86 | 2.02 | 0.51 | 0.994 | O 27% |
| 11 | 1.73 to 1.90 | 1.80 | 0.56 | 0.993 | O 28% |
| 12 | 1.80 to 1.96 | 1.92 | 0.48 | 0.993 | O 29% |
| 13 | 1.86 to 2.01 | 1.94 | 0.42 | 0.992 | O 29% |
| 14 | 1.91 to 2.10 | 1.95 | 0.43 | 0.991 | O 30% |
| 15 | 1.96 to 2.16 | 1.96 | 0.50 | 0.991 | O 30% |
| 16 | 2.06 to 2.22 | 1.91 | 0.45 | 0.990 | O 31% |
| 17 | 2.12 to 2.27 | 1.78 | 0.38 | 0.990 | K 30% |
| 18 | 2.17 to 2.34 | 1.72 | 0.37 | 0.989 | O 30% |
| 19 | 2.20 to 2.37 | 1.60 | 0.36 | 0.989 | K 30% |
| 20 | 2.26 to 2.45 | 1.64 | 0.25 | 0.988 | O 30% |
| 21 | 2.31 to 2.54 | 1.56 | 0.26 | 0.988 | K 30% |
| 22 | 2.39 to 2.59 | 1.56 | 0.28 | 0.987 | K 32% |
| 23 | 2.44 to 2.62 | 1.58 | 0.28 | 0.987 | K 32% |
| 24 | 2.49 to 2.69 | 1.57 | 0.24 | 0.986 | K 34% |
| 25 | 2.55 to 2.71 | 1.57 | 0.29 | 0.985 | K 36% |
| 26 | 2.58 to 2.74 | 1.60 | 0.28 | 0.985 | K 35% |
| 27 | 2.64 to 2.80 | 1.60 | 0.28 | 0.984 | K 35% |
| 28 | 2.69 to 2.83 | 1.57 | 0.27 | 0.984 | K 37% |
| 29 | 2.76 to 2.87 | 1.50 | 0.27 | 0.983 | K 39% |
| 30 | 2.80 to 2.94 | 1.58 | 0.29 | 0.983 | K 41% |
| 31 | 2.86 to 2.99 | 1.52 | 0.22 | 0.982 | K 41% |
| 32 | 2.91 to 3.01 | 1.51 | 0.27 | 0.982 | K 43% |
| 33 | 2.94 to 3.05 | 1.50 | 0.25 | 0.981 | K 44% |
| 34 | 2.98 to 3.10 | 1.60 | 0.22 | 0.981 | K 44% |
| 35 | 3.03 to 3.13 | 1.61 | 0.24 | 0.980 | K 47% |
| 36 | 3.08 to 3.18 | 1.59 | 0.28 | 0.979 | K 48% |
| 37 | 3.11 to 3.22 | 1.59 | 0.27 | 0.979 | K 49% |
| 38 | 3.15 to 3.26 | 1.62 | 0.24 | 0.978 | K 49% |
| 39 | 3.19 to 3.30 | 1.69 | 0.25 | 0.978 | K 46% |
| 40 | 3.23 to 3.35 | 1.68 | 0.22 | 0.977 | K 46% |
| 41 | 3.27 to 3.40 | 1.71 | 0.22 | 0.977 | K 44% |
| 42 | 3.32 to 3.44 | 1.75 | 0.26 | 0.976 | K 46% |
| 43 | 3.38 to 3.48 | 1.75 | 0.24 | 0.975 | K 48% |
| 44 | 3.41 to 3.51 | 1.73 | 0.21 | 0.975 | K 48% |
| 45 | 3.45 to 3.56 | 1.78 | 0.22 | 0.974 | K 50% |
| 46 | 3.48 to 3.61 | 1.80 | 0.24 | 0.974 | K 49% |
| 47 | 3.51 to 3.64 | 1.83 | 0.22 | 0.973 | K 48% |
| 48 | 3.57 to 3.68 | 1.78 | 0.21 | 0.972 | K 49% |
| 49 | 3.61 to 3.73 | 1.78 | 0.19 | 0.972 | K 46% |
| 50 | 3.65 to 3.77 | 1.78 | 0.22 | 0.971 | K 44% |
| 51 | 3.68 to 3.80 | 1.75 | 0.20 | 0.971 | K 42% |
| 52 | 3.70 to 3.84 | 1.75 | 0.19 | 0.970 | K 43% |
| 53 | 3.78 to 3.88 | 1.79 | 0.22 | 0.969 | K 43% |
| 54 | 3.81 to 3.92 | 1.74 | 0.20 | 0.969 | K 41% |
| 55 | 3.85 to 3.97 | 1.84 | 0.22 | 0.968 | K 44% |
| 56 | 3.89 to 4.01 | 1.85 | 0.22 | 0.967 | K 44% |
| 57 | 3.91 to 4.08 | 1.82 | 0.22 | 0.967 | K 44% |
| 58 | 3.95 to 4.11 | 1.76 | 0.19 | 0.966 | K 44% |
| 59 | 4.01 to 4.15 | 1.77 | 0.21 | 0.965 | K 44% |
| 60 | 4.06 to 4.19 | 1.83 | 0.18 | 0.964 | K 44% |
| 61 | 4.10 to 4.22 | 1.88 | 0.19 | 0.964 | K 48% |
| 62 | 4.14 to 4.27 | 1.82 | 0.19 | 0.963 | K 46% |
| 63 | 4.21 to 4.30 | 1.79 | 0.16 | 0.962 | K 49% |
| 64 | 4.26 to 4.35 | 1.69 | 0.20 | 0.961 | K 49% |
| 65 | 4.29 to 4.42 | 1.68 | 0.24 | 0.961 | K 47% |
| 66 | 4.33 to 4.47 | 1.64 | 0.19 | 0.960 | K 46% |
| 67 | 4.36 to 4.52 | 1.67 | 0.21 | 0.959 | K 45% |
| 68 | 4.41 to 4.55 | 1.66 | 0.21 | 0.958 | K 46% |
| 69 | 4.45 to 4.60 | 1.72 | 0.20 | 0.958 | K 43% |
| 70 | 4.50 to 4.64 | 1.78 | 0.23 | 0.957 | K 43% |
| 71 | 4.52 to 4.68 | 1.82 | 0.22 | 0.956 | K 42% |
| 72 | 4.60 to 4.72 | 1.85 | 0.25 | 0.955 | K 42% |
| 73 | 4.63 to 4.78 | 1.77 | 0.23 | 0.954 | K 40% |
| 74 | 4.67 to 4.83 | 1.78 | 0.22 | 0.953 | K 40% |
| 75 | 4.70 to 4.93 | 1.77 | 0.23 | 0.952 | O 38% |
| 76 | 4.78 to 4.98 | 1.66 | 0.20 | 0.951 | O 37% |
| 77 | 4.79 to 5.02 | 1.64 | 0.21 | 0.950 | O 36% |
| 78 | 4.87 to 5.08 | 1.68 | 0.23 | 0.949 | O 38% |
| 79 | 4.93 to 5.13 | 1.64 | 0.23 | 0.948 | O 38% |
| 80 | 5.00 to 5.21 | 1.59 | 0.23 | 0.946 | O 39% |
| 81 | 5.07 to 5.27 | 1.44 | 0.22 | 0.945 | O 37% |
| 82 | 5.15 to 5.35 | 1.43 | 0.16 | 0.944 | K 34% |
| 83 | 5.24 to 5.42 | 1.31 | 0.17 | 0.942 | O 39% |
| 84 | 5.30 to 5.50 | 1.28 | 0.16 | 0.940 | O 38% |
| 85 | 5.39 to 5.58 | 1.21 | 0.15 | 0.938 | O 40% |
| 86 | 5.49 to 5.65 | 1.25 | 0.15 | 0.936 | O 39% |
| 87 | 5.55 to 5.77 | 1.27 | 0.18 | 0.934 | O 41% |
| 88 | 5.68 to 5.84 | 1.22 | 0.16 | 0.932 | O 45% |
| 89 | 5.77 to 5.92 | 1.01 | 0.14 | 0.930 | O 48% |
| 90 | 5.84 to 6.07 | 0.92 | 0.12 | 0.928 | O 44% |
| 91 | 5.98 to 6.18 | 1.12 | 0.09 | 0.925 | O 33% |
| 92 | 6.08 to 6.26 | 1.22 | 0.09 | 0.923 | F 34% |
| 93 | 6.17 to 6.36 | 1.20 | 0.13 | 0.921 | O 32% |
| 94 | 6.27 to 6.41 | 1.31 | 0.14 | 0.919 | F 43% |
| 95 | 6.32 to 6.58 | 1.15 | 0.18 | 0.916 | O 36% |
| 96 | 6.45 to 6.74 | 1.07 | 0.14 | 0.912 | O 39% |
| 97 | 6.52 to 6.99 | 1.12 | 0.11 | 0.908 | K 28% |
| 98 | 6.59 to 7.10 | 1.12 | 0.18 | 0.905 | K 34% |
| 99 | 6.90 to 7.22 | 0.88 | 0.28 | 0.900 | O 37% |
| 100 | 7.08 to 7.41 | 0.87 | 0.18 | 0.895 | O 41% |
| 101 | 7.46 to 7.93 | 0.88 | 0.11 | 0.883 | Ca 70% |
| 102 | 7.55 to 8.04 | 0.90 | 0.11 | 0.882 | Ca 64% |
| 103 | 8.29 to 8.53 | 0.60 | 0.04 | 0.863 | Ca 66% |
| 104 | 8.37 to 9.32 | 0.85 | 0.05 | 0.853 | Ca 65% |
| 105 | 10.13 to 10.21 | 1.44 | 0.06 | 0.806 | F 87% |
| 106 | 10.24 to 10.40 | 1.41 | 0.06 | 0.801 | F 87% |
| 107 | 10.57 to 10.67 | 0.47 | 0.02 | 0.791 | O 84% |
| 108 | 10.61 to 10.69 | 0.50 | 0.02 | 0.790 | O 86% |
| 109 | 10.68 to 10.77 | 0.47 | 0.02 | 0.787 | O 87% |
| 110 | 10.72 to 10.80 | 0.50 | 0.03 | 0.785 | O 85% |
| 111 | 10.79 to 10.91 | 0.45 | 0.03 | 0.783 | O 87% |
| 112 | 10.87 to 11.06 | 0.47 | 0.08 | 0.779 | O 85% |
| 113 | 11.04 to 11.14 | 0.58 | 0.06 | 0.775 | O 83% |
| 114 | 11.10 to 11.17 | 0.61 | 0.08 | 0.773 | O 80% |
| 115 | 11.14 to 11.24 | 0.58 | 0.16 | 0.771 | O 78% |
| 116 | 11.20 to 11.29 | 0.65 | 0.17 | 0.769 | O 73% |
| 117 | 11.23 to 11.36 | 0.74 | 0.19 | 0.767 | O 66% |
| 118 | 11.28 to 11.53 | 0.80 | 0.19 | 0.763 | O 57% |
| 119 | 11.38 to 11.60 | 0.71 | 0.19 | 0.760 | O 66% |
| 120 | 11.50 to 11.69 | 0.56 | 0.14 | 0.757 | O 77% |
| 121 | 11.54 to 11.77 | 0.68 | 0.19 | 0.755 | O 67% |
| 122 | 11.64 to 11.86 | 0.71 | 0.19 | 0.752 | O 65% |
| 123 | 11.93 to 12.06 | 0.44 | 0.03 | 0.742 | O 86% |
| 124 | 12.04 to 12.17 | 0.46 | 0.03 | 0.738 | O 86% |
| 125 | 12.87 to 13.10 | 0.28 | 0.02 | 0.707 | O 74% |
| 126 | 13.11 to 13.25 | 0.31 | 0.03 | 0.699 | O 75% |
| 127 | 13.21 to 13.45 | 0.19 | 0.01 | 0.694 | O 76% |
| 128 | 13.38 to 13.59 | 0.16 | 0.01 | 0.688 | O 76% |
| 129 | 13.57 to 13.74 | 0.16 | 0.01 | 0.682 | O 77% |
| 130 | 13.74 to 13.90 | 0.20 | 0.03 | 0.675 | O 77% |
| 131 | 13.90 to 14.13 | 0.13 | 0.02 | 0.669 | O 79% |
| 132 | 13.97 to 14.33 | 0.15 | 0.03 | 0.666 | O 79% |
| 133 | 20.89 to 21.03 | 0.21 | 0.05 | 0.422 | O 82% |
| 134 | 21.03 to 21.24 | 0.22 | 0.07 | 0.416 | O 82% |
| 135 | 21.23 to 21.54 | 0.32 | 0.08 | 0.410 | O 83% |
| 136 | 21.48 to 22.06 | 0.29 | 0.03 | 0.398 | O 82% |
| 137 | 22.29 to 22.63 | 0.32 | 0.02 | 0.378 | O 82% |
| 138 | 22.39 to 22.92 | 0.27 | 0.04 | 0.370 | O 82% |
| 139 | 22.82 to 23.17 | 0.20 | 0.02 | 0.361 | O 82% |
| 140 | 22.93 to 23.35 | 0.20 | 0.02 | 0.356 | O 83% |
| 141 | 23.53 to 23.65 | 0.24 | 0.03 | 0.343 | O 82% |
| 142 | 23.59 to 23.82 | 0.21 | 0.02 | 0.340 | O 82% |
| 143 | 23.68 to 23.92 | 0.17 | 0.01 | 0.337 | O 82% |
| 144 | 23.75 to 24.11 | 0.16 | 0.02 | 0.333 | O 82% |
| 145 | 24.03 to 24.26 | 0.18 | 0.04 | 0.327 | O 82% |
| 146 | 24.18 to 24.37 | 0.20 | 0.04 | 0.324 | O 83% |
| 147 | 24.26 to 24.78 | 0.16 | 0.04 | 0.318 | O 83% |
| 148 | 24.75 to 25.18 | 0.17 | 0.01 | 0.303 | O 86% |
| 149 | 25.21 to 25.33 | 0.17 | 0.00 | 0.298 | O 88% |
| 150 | 25.27 to 25.56 | 0.21 | 0.02 | 0.293 | O 87% |
| 151 | 25.52 to 25.68 | 0.22 | 0.02 | 0.289 | O 89% |
| 152 | 25.63 to 25.80 | 0.22 | 0.01 | 0.286 | O 88% |
| 153 | 25.66 to 25.86 | 0.22 | 0.01 | 0.284 | O 88% |
| 154 | 25.75 to 26.00 | 0.23 | 0.01 | 0.282 | O 87% |
| 155 | 25.88 to 26.16 | 0.23 | 0.02 | 0.278 | O 87% |
| 156 | 26.01 to 26.31 | 0.24 | 0.01 | 0.275 | O 88% |

#### Expansion to first order

Warming at a fixed cell builds up a thermal pressure, positive in compression, whose slope with temperature is Σ c·γᵢ/V over the modes, where c is a mode's heat capacity. Letting the cell yield turns that into α = S·Σ c·γ/V. At 300 K, Cv = 2.4802 k per atom and V = 16.913 Å³ per atom, so Cv/V = 2.0247 MPa/K.

| Direction | γ, weighted by heat capacity | Thermal pressure's slope (MPa/K) | α (10⁻⁶/K) |
| --- | --- | --- | --- |
| xx | 1.226 | 2.483 | 15.18 |
| yy | 1.365 | 2.764 | 43.00 |
| zz | 1.344 | 2.722 | 28.45 |
| yz | −0.029 | −0.059 | −31.34 |
| xz | 0.222 | 0.450 | 29.90 |
| xy | 0.037 | 0.074 | −25.96 |

The first three add up to a volume coefficient of 86.6×10⁻⁶/K, and the shears are engineering strains. The tensor's principal values are 5.2, 20.4, 61.0×10⁻⁶/K. Zero-point motion alone swells the static cell by 1.03% in volume. The heat capacity at constant pressure adds T·V·α·C·α, which is 0.0909 k per atom at 300 K.

| T (K) | γ = αBV/Cv | α along a (10⁻⁶/K) | along b | along c | α volume | Volume over the static one (%) | Cp (J/(K mol of atoms)) |
| --- | --- | --- | --- | --- | --- | --- | --- |
| 30 | 1.753 | 4.53 | 13.95 | 1.64 | 16.29 | 1.041 | 2.959 |
| 40 | 1.759 | 5.98 | 19.96 | 7.22 | 26.89 | 1.062 | 4.874 |
| 50 | 1.743 | 7.04 | 25.05 | 12.68 | 36.60 | 1.094 | 6.701 |
| 75 | 1.684 | 8.82 | 33.89 | 22.48 | 54.39 | 1.210 | 10.350 |
| 100 | 1.621 | 10.14 | 38.95 | 27.93 | 65.11 | 1.360 | 12.916 |
| 125 | 1.565 | 11.27 | 41.95 | 31.11 | 71.84 | 1.532 | 14.817 |
| 150 | 1.516 | 12.22 | 43.83 | 33.12 | 76.31 | 1.717 | 16.301 |
| 200 | 1.438 | 13.63 | 45.92 | 35.40 | 81.70 | 2.114 | 18.519 |
| 250 | 1.379 | 14.55 | 47.00 | 36.59 | 84.74 | 2.531 | 20.138 |
| 300 | 1.336 | 15.17 | 47.62 | 37.28 | 86.63 | 2.959 | 21.377 |
| 350 | 1.303 | 15.60 | 48.02 | 37.72 | 87.89 | 3.396 | 22.348 |
| 400 | 1.279 | 15.91 | 48.30 | 38.02 | 88.77 | 3.838 | 23.123 |
| 450 | 1.261 | 16.13 | 48.49 | 38.22 | 89.41 | 4.283 | 23.755 |
| 500 | 1.246 | 16.30 | 48.63 | 38.37 | 89.89 | 4.731 | 24.280 |

Under 30 K the mesh is too coarse for the few modes that count. By 600 K the strain from warming has passed 1.7% in the mean or 3% in one direction, and a theory of first order gives no value.

#### The quasi-harmonic approximation over volume

At each of these volumes the cell's shape and the atoms were relaxed in the static potential, and the phonons were calculated again. Energies are in meV per atom, the static one being measured from the static minimum.

| Change (%) | Volume (Å³/atom) | Static energy | Static pressure (GPa) | Lowest mode (THz) | Mean (THz) | Phonons' free energy at 0 K | 300 K | 600 K | 900 K | In the fit |
| --- | --- | --- | --- | --- | --- | --- | --- | --- | --- | --- |
| −3.5 | 16.321 | 2.18 | 1.228 | 0.19 | 8.654 | 53.69 | 8.73 | −104.59 | −255.55 | yes |
| −2.0 | 16.574 | 0.69 | 0.666 | 0.18 | 8.563 | 53.12 | 7.18 | −107.54 | −259.93 | yes |
| −1.0 | 16.743 | 0.17 | 0.322 | 0.18 | 8.505 | 52.76 | 6.14 | −109.51 | −262.85 | yes |
| 0.0 | 16.913 | 0.00 | 0.000 | 0.17 | 8.450 | 52.42 | 5.18 | −111.35 | −265.58 | yes |
| 1.0 | 17.082 | 0.16 | −0.302 | 0.17 | 8.396 | 52.08 | 4.19 | −113.22 | −268.36 | yes |
| 2.0 | 17.251 | 0.63 | −0.583 | 0.17 | 8.343 | 51.76 | 3.22 | −115.09 | −271.14 | yes |
| 3.5 | 17.505 | 1.86 | −0.969 | 0.17 | 8.270 | 51.30 | 1.83 | −117.73 | −275.06 | yes |
| 5.0 | 17.758 | 3.66 | −1.299 | 0.16 | 8.202 | 50.88 | 0.44 | −120.41 | −279.05 | yes |
| 7.0 | 18.096 | 6.83 | −1.687 | 0.13 | 8.118 | 50.36 | −1.31 | −123.77 | −284.05 | yes |
| 9.5 | 18.519 | 11.83 | −2.086 | 0.06 | 8.025 | 49.78 | −3.29 | −127.58 | −289.71 | yes |

The static energy is fitted by a third-order Birch–Murnaghan curve, which gives the calculated pressures within 0.02 GPa, and the phonons' free energy by a parabola, which misses it at 300 K by at most 0.040 meV per atom. Their sum F is least at the equilibrium volume. There B = V·∂²F/∂V², α = (∂s/∂V)/B with s the entropy, and Cp = Cv + T·V·B·α².

| T (K) | Volume (Å³/atom) | B (GPa) | α volume (10⁻⁶/K) | The same to first order | Cp (J/(K mol of atoms)) |
| --- | --- | --- | --- | --- | --- |
| 0 | 17.0841 | 30.4 | 0.0 | 0.0 | 0.000 |
| 50 | 17.0973 | 30.2 | 39.7 | 36.6 | 6.862 |
| 75 | 17.1188 | 29.9 | 58.0 | 54.4 | 10.508 |
| 100 | 17.1457 | 29.6 | 69.2 | 65.1 | 13.059 |
| 125 | 17.1776 | 29.3 | 76.5 | 71.8 | 14.949 |
| 150 | 17.2111 | 29.0 | 81.6 | 76.3 | 16.424 |
| 200 | 17.2848 | 28.4 | 88.1 | 81.7 | 18.632 |
| 250 | 17.3634 | 27.8 | 92.4 | 84.7 | 20.248 |
| 300 | 17.4447 | 27.2 | 95.4 | 86.6 | 21.487 |
| 350 | 17.5294 | 26.6 | 97.8 | 87.9 | 22.462 |
| 400 | 17.6162 | 26.1 | 99.8 | 88.8 | 23.243 |
| 450 | 17.7053 | 25.5 | 101.6 | 89.4 | 23.881 |
| 500 | 17.7959 | 25.0 | 103.1 | 89.9 | 24.414 |
| 600 | 17.9828 | 23.9 | 105.8 | none | 25.261 |
| 700 | 18.1763 | 22.9 | 108.0 | none | 25.918 |
| 800 | 18.3753 | 22.0 | 109.7 | none | 26.454 |

By 900 K the least free energy has left the volumes in the fit, and no value is given.

#### Error bars

The first-order calculation was repeated with a supercell of 208 atoms, a mesh of 6×6×4 and strains of ±1.0%. Its lowest mode is 0.58i THz. At 300 K the two runs give the following.

| Run | α along a (10⁻⁶/K) | along b | along c | α volume | γ = αBV/Cv | Static B (GPa) | Cp (J/(K mol of atoms)) | Entropy (J/(K mol of atoms)) |
| --- | --- | --- | --- | --- | --- | --- | --- | --- |
| Main | 15.17 | 47.62 | 37.28 | 86.63 | 1.34 | 31.22 | 21.38 | 29.05 |
| Repeated | 14.63 | 52.33 | 35.82 | 88.30 | 1.36 | 31.22 | 21.41 | 29.08 |

The fit over volume was repeated without an outer volume.

| Fit | B (GPa) | α volume (10⁻⁶/K) |
| --- | --- | --- |
| All volumes | 27.23 | 95.40 |
| Without the smallest | 27.35 | 95.12 |
| Without the largest | 27.02 | 96.96 |

The potential was tested against r²SCAN+rVV10 in a cell of 52 atoms of ordering F3-9, at rest and with every atom moved at random by about 0.06 Å along each axis, one way and then the opposite way. The part of the forces that changes sign is harmonic, and the part that keeps its sign is anharmonic.

| Part | DFT's rms force (eV/Å) | The potential's over DFT's, by least squares | Rms miss |
| --- | --- | --- | --- |
| Harmonic | 1.8094 | 0.98 | 3% |
| Anharmonic | 0.7530 | 1.00 | 1% |

Scaling each set of constants to match DFT gives a further row. The expansion goes as the cubic constants over the square of the harmonic ones, γ as their plain ratio, B as the harmonic ones, and the entropy as −1.5R times their logarithm.

| Value | Source | Arithmetic | Change |
| --- | --- | --- | --- |
| Volume expansion, first order (10⁻⁶/K) | supercell, mesh and strain | 88.30 − 86.63 | 1.67 |
| Volume expansion, first order (10⁻⁶/K) | the two theories | 95.40 − 86.63 | 8.77 |
| Volume expansion, first order (10⁻⁶/K) | the potential against DFT | 86.63 × (0.98²/1.00 − 1) | −3.43 |
| Volume expansion, quasi-harmonic over volume (10⁻⁶/K) | the two theories | 86.63 − 95.40 | −8.77 |
| Volume expansion, quasi-harmonic over volume (10⁻⁶/K) | the fit's range | 96.96 − 95.40 | 1.56 |
| Volume expansion, quasi-harmonic over volume (10⁻⁶/K) | the potential against DFT | 95.40 × (0.98²/1.00 − 1) | −3.78 |
| Grüneisen parameter, αBV/Cv | supercell, mesh and strain | 1.36 − 1.34 | 0.02 |
| Grüneisen parameter, αBV/Cv | the two theories | 8.77 × 0.0154, which is BV/Cv in 10⁶ K | 0.14 |
| Grüneisen parameter, αBV/Cv | the potential against DFT | 1.34 × (0.98/1.00 − 1) | −0.03 |
| Cp (J/(K mol of atoms)) | supercell, mesh and strain | 21.41 − 21.38 | 0.03 |
| Cp (J/(K mol of atoms)) | the expansion's bar | 2 × 9.56/86.63 × 0.76, which is Cp − Cv | 0.17 |
| Vibrational entropy (J/(K mol of atoms)) | supercell, mesh and strain | 29.08 − 29.05 | 0.03 |
| Vibrational entropy (J/(K mol of atoms)) | the potential against DFT | 1.5R × ln 0.98 | −0.25 |
| Static bulk modulus (GPa) | supercell, mesh and strain | 31.22 − 31.22 | 0.00 |
| Static bulk modulus (GPa) | the potential against DFT | 31.22 × (1/0.98 − 1) | 0.64 |
| Bulk modulus, quasi-harmonic over volume (GPa) | the fit's range | 27.02 − 27.23 | −0.21 |
| Bulk modulus, quasi-harmonic over volume (GPa) | the potential against DFT | 27.23 × (1/0.98 − 1) | 0.56 |

A value's bar is the root of the sum of the squares of its changes, and at least one in the last place that is printed.

### The polymorph's values

| At 300 K | Value | Error bar | The bar covers | Spread among orderings |
| --- | --- | --- | --- | --- |
| Volume expansion, first order (10⁻⁶/K) | 81.9 | ±8.1 | supercell, mesh and strain; the two theories; the potential against DFT | 1.7 |
| Volume expansion, quasi-harmonic over volume (10⁻⁶/K) | 89.9 | ±8.1 | the two theories; the fit's range; the potential against DFT | 1.9 |
| Grüneisen parameter, αBV/Cv | 1.33 | ±0.13 | supercell, mesh and strain; the two theories; the potential against DFT | 0.00 |
| Cp (J/(K mol of atoms)) | 21.31 | ±0.14 | supercell, mesh and strain; the expansion's bar | 0.02 |
| Vibrational entropy (J/(K mol of atoms)) | 28.84 | ±0.14 | supercell, mesh and strain; the potential against DFT | 0.08 |
| Static bulk modulus (GPa) | 32.9 | ±0.4 | supercell, mesh and strain; the potential against DFT | 0.6 |
| Bulk modulus, quasi-harmonic over volume (GPa) | 28.6 | ±0.4 | the fit's range; the potential against DFT | 0.5 |
| Cp (J/(g K)) | 0.539 | ±0.004 | supercell, mesh and strain; the expansion's bar | 0.001 |
| Debye temperature of the hot limit, from the mean square frequency (K) | 697 | not calculated | nothing | 0 |

The linear expansion of ordering F3-1 at 300 K, to first order and in 10⁻⁶/K, is:

| Run | Along a | Along b | Along c | Least principal value | Middle | Greatest |
| --- | --- | --- | --- | --- | --- | --- |
| Main | 39.4 | 13.5 | 34.2 | 10.2 | 26.5 | 44.6 |
| Repeated with other settings | 38.1 | 14.1 | 35.7 | 8.6 | 27.3 | 44.8 |

As a test, six supercells were drawn from the harmonic phonons' own distribution of displacements, with zero-point motion. This is the rms force that the harmonic constants miss in them, as a share of the whole, at the first of 100, 300 and 600 K where it passes 40%. A large share need not shift an element's mean frequency much.

| T (K) | All atoms of ordering F3-1 | O | F | K | Ca | Se | Pb |
| --- | --- | --- | --- | --- | --- | --- | --- |
| 300 | 36% | 39% | 31% | 43% | 28% | 33% | 35% |
| 600 | 51% | 54% | 53% | 59% | 33% | 46% | 43% |

| T (K) | All atoms of ordering F3-9 | O | F | K | Ca | Se | Pb |
| --- | --- | --- | --- | --- | --- | --- | --- |
| 300 | 47% | 51% | 41% | 58% | 30% | 42% | 40% |

Each error bar is the weighted mean of the orderings' own. No bar covers anharmonicity beyond the quasi-harmonic level or the functional's error. The test against DFT enters only as overall ratios of the forces in a fixed cell, and strains nothing, so the potential's error can be far over these bars, most of all in the bulk modulus. In ordering F3-1 51% of the rms force at 600 K isn't harmonic, so its values at that temperature and above are rough. For K in ordering F3-1 43% of the rms force isn't harmonic at 300 K, so that element's motion is rough from there. In ordering F3-9 47% of the rms force at 300 K isn't harmonic, so its values at that temperature and above are rough. No separate long-range electric term is added to the phonons, so the splitting of longitudinal from transverse optical modes is missing at Γ and rough near it. Values above room temperature assume that the phase survives.

Further known sources of error: a numerical error that none of the above covers.

## Thermal conductivity of the lattice of polymorph F3

The phonons here are calculated in the learned interatomic potential that was used for the structure search.

Phonons carry heat in two ways. Each mode travels as a particle until it is scattered, which gives κ = Σ c·v·v·τ/V from its heat capacity c, group velocity v and lifetime τ. Where branches lie closer together than their widths, heat also passes between them like a wave. That second part, the coherence, comes from the terms of the Green–Kubo formula that join two different branches at one wave vector, each weighted by a Lorentzian of their difference in frequency with the sum of their widths. It is negligible in simple crystals, but its share grows with temperature, and it can dominate in large or soft cells. Both need the modes' widths, and so the cubic part of the energy.

Polymorph F3 is an ensemble of orderings. The values are for ordering F3-1 (P1, 26 atoms) and ordering F3-9 (P-1, 52 atoms), which stand for 89% and 11% of its weight at 300 K, each for itself and for any uncalculated orderings that are assigned to it. Its values are their averages with those weights, scaled to add up to one, at every temperature, and a spread is their weighted standard deviation. Each is a periodic ordering, so disorder within a crystal isn't included.

### Ordering F3-1

The structure (26 atoms in the primitive cell) is at rest in the potential, and its harmonic constants come from a supercell of 2626 atoms.

#### How anharmonic it is

Six supercells were drawn at each temperature from the harmonic phonons' own distribution of displacements, with zero-point motion and without modes under 0.3 THz. The measure is the rms of the force that the harmonic constants miss, over the rms of the whole force. The test's supercell is smaller than the phonons', and has harmonic constants of its own. Perturbation theory is taken here to be rough where that passes 0.4.

| T (K) | All atoms | O | F | K | Ca | Se | Pb |
| --- | --- | --- | --- | --- | --- | --- | --- |
| 100 | 0.217 | 0.221 | 0.217 | 0.250 | 0.205 | 0.210 | 0.235 |
| 300 | 0.364 | 0.388 | 0.313 | 0.431 | 0.277 | 0.332 | 0.351 |
| 600 | 0.512 | 0.544 | 0.532 | 0.590 | 0.334 | 0.457 | 0.433 |

#### Third-order force constants

Each atom of the primitive cell was moved by ±0.03 Å along each axis, together with each atom within 5.89 Å of it, in a supercell of 130 atoms. That took 46,656 supercells. From the force F on a third atom, Φ = −[F(+,+) − F(+,−) − F(−,+) + F(−,−)]/(4h²), where h is the step. The constants were kept for the 33,470 ordered sets of three atoms, the first in the primitive cell, that all lie within that range of one another. They should not depend on the order of the three, and averaging over the orders changed them by 0.33%. They should also sum to zero over any one atom, since moving the whole crystal costs nothing. The cut-off breaks that rule slightly, and restoring it changed them by 0.41%.

#### Widths

A mode decays into two others, or merges with one, at a rate given by the golden rule, and its width is that rate over 2π. The sum runs over a mesh of 252 wave vectors, of which 128 are distinct, with tetrahedra for the conservation of energy. Natural isotopes add a width that doesn't depend on temperature. Widths here are full widths in THz, and a lifetime is τ = 1/(2π × width). These are the optical modes at Γ. The rule fails for a mode that is wider than its frequency, and overstates the isotopes' width in a flat branch. No separate long-range electric term is added to the phonons, so the splitting of longitudinal from transverse optical modes is missing at Γ and rough near it.

| Mode | THz | Width at 100 K | 300 K | 600 K | From isotopes | Lifetime at 300 K (ps) |
| --- | --- | --- | --- | --- | --- | --- |
| 4 | 1.33 | 0.0677 | 0.2322 | 0.4711 | 0.0001 | 0.685 |
| 5 | 1.64 | 0.0609 | 0.2155 | 0.4395 | 0.0001 | 0.738 |
| 6 | 1.69 | 0.0321 | 0.1119 | 0.2274 | 0.0001 | 1.42 |
| 7 | 1.84 | 0.0477 | 0.1656 | 0.3366 | 0.0001 | 0.960 |
| 8 | 2.05 | 0.0805 | 0.2765 | 0.5613 | 0.0002 | 0.575 |
| 9 | 2.19 | 0.0550 | 0.1823 | 0.3691 | 0.0004 | 0.871 |
| 10 | 2.26 | 0.0546 | 0.1884 | 0.3826 | 0.0004 | 0.843 |
| 11 | 2.33 | 0.0403 | 0.1400 | 0.2853 | 0.0003 | 1.13 |
| 12 | 2.39 | 0.0618 | 0.2126 | 0.4317 | 0.0004 | 0.747 |
| 13 | 2.56 | 0.0533 | 0.1820 | 0.3697 | 0.0007 | 0.871 |
| 14 | 2.71 | 0.0400 | 0.1351 | 0.2739 | 0.0007 | 1.17 |
| 15 | 2.75 | 0.0525 | 0.1768 | 0.3584 | 0.0005 | 0.898 |
| 16 | 2.86 | 0.0348 | 0.1185 | 0.2406 | 0.0013 | 1.33 |
| 17 | 2.88 | 0.0649 | 0.2134 | 0.4316 | 0.0006 | 0.743 |
| 18 | 2.99 | 0.0638 | 0.2075 | 0.4192 | 0.0006 | 0.765 |
| 19 | 3.11 | 0.0774 | 0.2603 | 0.5277 | 0.0007 | 0.610 |
| 20 | 3.14 | 0.0627 | 0.2110 | 0.4281 | 0.0007 | 0.752 |
| 21 | 3.37 | 0.0666 | 0.2129 | 0.4292 | 0.0014 | 0.743 |
| 22 | 3.39 | 0.0478 | 0.1583 | 0.3203 | 0.0012 | 0.998 |
| 23 | 3.53 | 0.0905 | 0.2841 | 0.5719 | 0.0010 | 0.558 |
| 24 | 3.62 | 0.0653 | 0.2123 | 0.4290 | 0.0006 | 0.747 |
| 25 | 3.68 | 0.0734 | 0.2335 | 0.4707 | 0.0009 | 0.679 |
| 26 | 3.79 | 0.0942 | 0.2959 | 0.5957 | 0.0004 | 0.537 |
| 27 | 3.89 | 0.0735 | 0.2290 | 0.4606 | 0.0010 | 0.692 |
| 28 | 3.97 | 0.1000 | 0.3075 | 0.6176 | 0.0008 | 0.516 |
| 29 | 4.04 | 0.0767 | 0.2399 | 0.4829 | 0.0009 | 0.661 |
| 30 | 4.17 | 0.0702 | 0.2121 | 0.4251 | 0.0018 | 0.744 |
| 31 | 4.22 | 0.0879 | 0.2676 | 0.5370 | 0.0007 | 0.593 |
| 32 | 4.34 | 0.0879 | 0.2666 | 0.5351 | 0.0024 | 0.592 |
| 33 | 4.38 | 0.0886 | 0.2698 | 0.5411 | 0.0007 | 0.588 |
| 34 | 4.43 | 0.0704 | 0.2100 | 0.4207 | 0.0031 | 0.747 |
| 35 | 4.58 | 0.1047 | 0.3175 | 0.6373 | 0.0013 | 0.499 |
| 36 | 4.65 | 0.0957 | 0.2912 | 0.5844 | 0.0011 | 0.544 |
| 37 | 4.74 | 0.1027 | 0.3085 | 0.6190 | 0.0010 | 0.514 |
| 38 | 4.76 | 0.1251 | 0.3680 | 0.7361 | 0.0008 | 0.432 |
| 39 | 4.96 | 0.1032 | 0.3060 | 0.6130 | 0.0005 | 0.519 |
| 40 | 5.01 | 0.1250 | 0.3709 | 0.7434 | 0.0022 | 0.427 |
| 41 | 5.19 | 0.1211 | 0.3642 | 0.7317 | 0.0006 | 0.436 |
| 42 | 5.24 | 0.1214 | 0.3689 | 0.7423 | 0.0011 | 0.430 |
| 43 | 5.46 | 0.1317 | 0.3849 | 0.7706 | 0.0004 | 0.413 |
| 44 | 5.58 | 0.1600 | 0.4814 | 0.9685 | 0.0016 | 0.329 |
| 45 | 5.82 | 0.1027 | 0.3212 | 0.6508 | 0.0009 | 0.494 |
| 46 | 6.14 | 0.1315 | 0.3806 | 0.7623 | 0.0048 | 0.413 |
| 47 | 6.22 | 0.1202 | 0.3380 | 0.6733 | 0.0000 | 0.471 |
| 48 | 6.55 | 0.1698 | 0.4700 | 0.9353 | 0.0015 | 0.338 |
| 49 | 6.93 | 0.1768 | 0.4945 | 0.9907 | 0.0030 | 0.320 |
| 50 | 7.09 | 0.0969 | 0.2744 | 0.5484 | 0.0021 | 0.575 |
| 51 | 7.40 | 0.0994 | 0.2781 | 0.5558 | 0.0134 | 0.546 |
| 52 | 8.70 | 0.1350 | 0.3529 | 0.6978 | 0.0614 | 0.384 |
| 53 | 9.89 | 0.0968 | 0.2453 | 0.4827 | 0.0000 | 0.649 |
| 54 | 10.32 | 0.0661 | 0.1622 | 0.3185 | 0.0000 | 0.981 |
| 55 | 10.95 | 0.0948 | 0.2217 | 0.4312 | 0.0208 | 0.656 |
| 56 | 11.02 | 0.0873 | 0.2063 | 0.4016 | 0.0054 | 0.752 |
| 57 | 11.07 | 0.0763 | 0.1711 | 0.3309 | 0.0110 | 0.874 |
| 58 | 11.26 | 0.0648 | 0.1559 | 0.3060 | 0.0043 | 0.993 |
| 59 | 11.33 | 0.0644 | 0.1519 | 0.2966 | 0.0023 | 1.03 |
| 60 | 11.63 | 0.0855 | 0.1975 | 0.3865 | 0.0013 | 0.801 |
| 61 | 11.85 | 0.1397 | 0.2954 | 0.5673 | 0.0315 | 0.487 |
| 62 | 12.09 | 0.0975 | 0.2283 | 0.4470 | 0.0022 | 0.690 |
| 63 | 13.05 | 0.0286 | 0.0693 | 0.1366 | 0.0000 | 2.30 |
| 64 | 13.57 | 0.0712 | 0.1737 | 0.3458 | 0.0217 | 0.814 |
| 65 | 13.69 | 0.0456 | 0.1183 | 0.2383 | 0.0007 | 1.34 |
| 66 | 13.92 | 0.0614 | 0.1406 | 0.2765 | 0.0034 | 1.10 |
| 67 | 21.04 | 0.1392 | 0.2907 | 0.5574 | 0.0254 | 0.504 |
| 68 | 21.11 | 0.0867 | 0.1685 | 0.3174 | 0.0722 | 0.661 |
| 69 | 22.08 | 0.0686 | 0.2518 | 0.5247 | 0.0000 | 0.632 |
| 70 | 22.93 | 0.0309 | 0.0742 | 0.1459 | 0.0421 | 1.37 |
| 71 | 23.43 | 0.0606 | 0.1883 | 0.3833 | 0.0272 | 0.738 |
| 72 | 23.57 | 0.0495 | 0.1537 | 0.3125 | 0.0093 | 0.977 |
| 73 | 23.73 | 0.0377 | 0.0987 | 0.1962 | 0.0150 | 1.40 |
| 74 | 24.17 | 0.0517 | 0.1322 | 0.2584 | 0.0071 | 1.14 |
| 75 | 25.22 | 0.0719 | 0.1592 | 0.2998 | 0.0306 | 0.839 |
| 76 | 25.34 | 0.0632 | 0.1410 | 0.2660 | 0.0118 | 1.04 |
| 77 | 25.84 | 0.0362 | 0.0730 | 0.1347 | 0.0916 | 0.967 |
| 78 | 25.98 | 0.0554 | 0.1183 | 0.2207 | 0.0002 | 1.34 |

Over the whole mesh at 300 K, with the branches numbered by frequency and the means weighted by heat capacity:

| Branch | Mean THz | Heat capacity (kJ/(m³ K)) | Mean speed (km/s) | Mean width (THz) | Particle conductivity (mW/(m K)) |
| --- | --- | --- | --- | --- | --- |
| 1 | 1.02 | 31.2 | 1.122 | 0.1078 | 56.3 |
| 2 | 1.17 | 31.2 | 1.151 | 0.0882 | 76.1 |
| 3 | 1.37 | 31.1 | 0.832 | 0.1182 | 40.5 |
| 4 | 1.52 | 31.2 | 0.579 | 0.1353 | 5.4 |
| 5 | 1.70 | 31.2 | 0.455 | 0.1360 | 3.3 |
| 6 | 1.84 | 31.2 | 0.500 | 0.1406 | 3.8 |
| 7 | 1.98 | 31.1 | 0.497 | 0.1517 | 3.4 |
| 8 | 2.12 | 31.1 | 0.470 | 0.1732 | 2.7 |
| 9 | 2.25 | 31.1 | 0.464 | 0.1678 | 2.7 |
| 10 | 2.37 | 31.0 | 0.388 | 0.1737 | 1.7 |
| 11 | 2.45 | 31.0 | 0.398 | 0.1668 | 2.0 |
| 12 | 2.54 | 31.0 | 0.419 | 0.1731 | 2.1 |
| 13 | 2.64 | 30.9 | 0.358 | 0.1803 | 1.4 |
| 14 | 2.75 | 30.9 | 0.363 | 0.1825 | 1.5 |
| 15 | 2.83 | 30.9 | 0.342 | 0.1780 | 1.4 |
| 16 | 2.93 | 30.8 | 0.436 | 0.1809 | 2.1 |
| 17 | 3.03 | 30.8 | 0.495 | 0.1918 | 2.5 |
| 18 | 3.13 | 30.7 | 0.473 | 0.2005 | 2.3 |
| 19 | 3.22 | 30.7 | 0.412 | 0.2130 | 1.6 |
| 20 | 3.30 | 30.7 | 0.408 | 0.2126 | 1.7 |
| 21 | 3.39 | 30.6 | 0.423 | 0.2203 | 1.7 |
| 22 | 3.47 | 30.6 | 0.339 | 0.2300 | 1.0 |
| 23 | 3.56 | 30.6 | 0.326 | 0.2416 | 0.9 |
| 24 | 3.66 | 30.5 | 0.304 | 0.2380 | 0.8 |
| 25 | 3.74 | 30.5 | 0.289 | 0.2453 | 0.7 |
| 26 | 3.82 | 30.4 | 0.294 | 0.2450 | 0.7 |
| 27 | 3.92 | 30.4 | 0.330 | 0.2491 | 0.9 |
| 28 | 4.01 | 30.3 | 0.332 | 0.2395 | 0.9 |
| 29 | 4.09 | 30.3 | 0.294 | 0.2474 | 0.7 |
| 30 | 4.17 | 30.3 | 0.308 | 0.2375 | 0.8 |
| 31 | 4.26 | 30.2 | 0.357 | 0.2473 | 1.0 |
| 32 | 4.35 | 30.2 | 0.277 | 0.2512 | 0.6 |
| 33 | 4.43 | 30.1 | 0.305 | 0.2734 | 0.7 |
| 34 | 4.52 | 30.1 | 0.327 | 0.2786 | 0.8 |
| 35 | 4.61 | 30.0 | 0.354 | 0.2906 | 0.8 |
| 36 | 4.73 | 29.9 | 0.451 | 0.3032 | 1.4 |
| 37 | 4.84 | 29.9 | 0.346 | 0.3163 | 0.8 |
| 38 | 4.95 | 29.8 | 0.408 | 0.3261 | 1.3 |
| 39 | 5.06 | 29.7 | 0.406 | 0.3380 | 1.0 |
| 40 | 5.19 | 29.6 | 0.433 | 0.3705 | 1.1 |
| 41 | 5.33 | 29.6 | 0.402 | 0.3787 | 0.9 |
| 42 | 5.47 | 29.5 | 0.408 | 0.3960 | 0.8 |
| 43 | 5.59 | 29.4 | 0.409 | 0.4196 | 0.8 |
| 44 | 5.77 | 29.3 | 0.531 | 0.4609 | 1.2 |
| 45 | 5.99 | 29.1 | 0.479 | 0.4281 | 1.1 |
| 46 | 6.13 | 29.0 | 0.337 | 0.4052 | 0.6 |
| 47 | 6.31 | 28.9 | 0.408 | 0.3824 | 0.8 |
| 48 | 6.50 | 28.7 | 0.499 | 0.4086 | 1.2 |
| 49 | 6.80 | 28.5 | 0.676 | 0.3835 | 2.3 |
| 50 | 7.25 | 28.1 | 0.602 | 0.4030 | 1.6 |
| 51 | 7.66 | 27.7 | 1.085 | 0.4241 | 5.7 |
| 52 | 8.77 | 26.7 | 0.772 | 0.3940 | 3.8 |
| 53 | 9.99 | 25.5 | 0.240 | 0.2599 | 0.3 |
| 54 | 10.36 | 25.1 | 0.110 | 0.2140 | 0.1 |
| 55 | 10.92 | 24.5 | 0.181 | 0.2126 | 0.2 |
| 56 | 11.05 | 24.4 | 0.204 | 0.1958 | 0.4 |
| 57 | 11.14 | 24.2 | 0.276 | 0.1787 | 0.8 |
| 58 | 11.27 | 24.1 | 0.280 | 0.1612 | 0.8 |
| 59 | 11.39 | 24.0 | 0.327 | 0.1675 | 1.2 |
| 60 | 11.53 | 23.8 | 0.290 | 0.2010 | 0.6 |
| 61 | 11.84 | 23.5 | 0.257 | 0.2696 | 0.4 |
| 62 | 11.97 | 23.3 | 0.369 | 0.2626 | 0.8 |
| 63 | 13.16 | 22.0 | 0.299 | 0.1255 | 1.2 |
| 64 | 13.60 | 21.5 | 0.139 | 0.2127 | 0.2 |
| 65 | 13.81 | 21.2 | 0.384 | 0.1712 | 1.3 |
| 66 | 14.04 | 21.0 | 0.540 | 0.1736 | 3.1 |
| 67 | 21.06 | 13.2 | 0.257 | 0.2907 | 0.2 |
| 68 | 21.39 | 12.8 | 0.672 | 0.3684 | 1.2 |
| 69 | 22.76 | 11.5 | 0.983 | 0.1997 | 4.4 |
| 70 | 23.14 | 11.2 | 0.564 | 0.1337 | 2.0 |
| 71 | 23.39 | 10.9 | 0.466 | 0.1659 | 0.9 |
| 72 | 23.66 | 10.7 | 0.477 | 0.1538 | 1.1 |
| 73 | 24.02 | 10.4 | 0.911 | 0.1347 | 5.1 |
| 74 | 24.46 | 10.0 | 0.719 | 0.1971 | 1.9 |
| 75 | 25.27 | 9.3 | 0.265 | 0.2501 | 0.2 |
| 76 | 25.43 | 9.2 | 0.364 | 0.2189 | 0.8 |
| 77 | 25.87 | 8.8 | 0.327 | 0.1895 | 0.4 |
| 78 | 26.14 | 8.6 | 0.520 | 0.1313 | 1.7 |

The heat capacity comes to 2.02 MJ/(m³ K), and the last column to 0.285 W/(m K). The mean mode moves at 0.44 km/s and has a width of 0.25 THz, against a mean spacing between branches of 26.43/78 = 0.34 THz. Weighted by the particle conductivity, the median speed is 1.70 km/s, the median lifetime 2.3 ps and the median mean free path 3.7 nm.

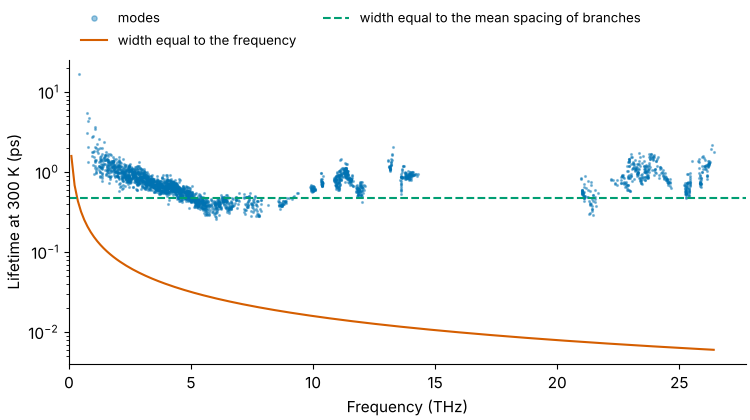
The lifetimes at 300 K of 2,500 modes of ordering F3-1, picked at random from the mesh's distinct wave vectors. Modes below the dashed line overlap their neighbours, as do some above it where branches crowd. Below the solid line a mode would hardly oscillate, and none of those drawn lies there.

#### The conductivity

Conductivities are in W/(m K). x, y and z are the Cartesian axes in which the conventional cell's unit vectors are a = (1.000, 0.000, 0.000), b = (0.146, 0.989, 0.000), c = (0.212, 0.216, 0.953).

| T (K) | xx | yy | zz | yz | xz | xy | Mean as particles | Mean between branches | Mean in total | Width ÷ frequency, capped at 100%, mean by heat capacity |
| --- | --- | --- | --- | --- | --- | --- | --- | --- | --- | --- |
| 50 | 2.147 | 2.127 | 2.007 | −0.108 | −0.272 | 0.246 | 2.029 | 0.065 | 2.093 | 0.9% |
| 100 | 1.010 | 1.093 | 0.898 | −0.014 | −0.135 | 0.114 | 0.803 | 0.197 | 1.000 | 2.1% |
| 150 | 0.797 | 0.902 | 0.701 | 0.007 | −0.112 | 0.087 | 0.526 | 0.274 | 0.800 | 3.0% |
| 200 | 0.716 | 0.827 | 0.627 | 0.016 | −0.102 | 0.077 | 0.403 | 0.321 | 0.724 | 3.9% |
| 300 | 0.653 | 0.764 | 0.570 | 0.025 | −0.094 | 0.071 | 0.285 | 0.377 | 0.662 | 5.5% |
| 400 | 0.627 | 0.733 | 0.547 | 0.030 | −0.090 | 0.069 | 0.225 | 0.411 | 0.636 | 7.1% |
| 500 | 0.611 | 0.713 | 0.533 | 0.033 | −0.088 | 0.069 | 0.186 | 0.433 | 0.619 | 8.6% |
| 600 | 0.601 | 0.698 | 0.524 | 0.036 | −0.087 | 0.069 | 0.159 | 0.449 | 0.608 | 10.2% |
| 750 | 0.591 | 0.681 | 0.514 | 0.039 | −0.086 | 0.069 | 0.130 | 0.466 | 0.596 | 12.6% |
| 900 | 0.585 | 0.670 | 0.507 | 0.041 | −0.086 | 0.069 | 0.110 | 0.478 | 0.587 | 15.0% |

At 300 K the principal values are 0.496, 0.692 and 0.800, and the terms between branches give 57% of the mean. From 300 to 600 K the mean goes as T to the power −0.12, where particles with a classical heat capacity would give −1. The value at 50 K hangs on few modes, and is the least sure.

With the heat capacity C, the mean conductivity gives the diffusivity κ/C, which sets how fast a change of temperature spreads, and the effusivity √(κC), which sets how much heat a surface takes up.

| T (K) | κ (W/(m K)) | C (MJ/(m³ K)) | Diffusivity (mm²/s) | Effusivity (W √s/(m² K)) |
| --- | --- | --- | --- | --- |
| 100 | 1.00 | 1.24 | 0.803 | 1120 |
| 300 | 0.662 | 2.02 | 0.328 | 1160 |
| 600 | 0.608 | 2.30 | 0.264 | 1180 |

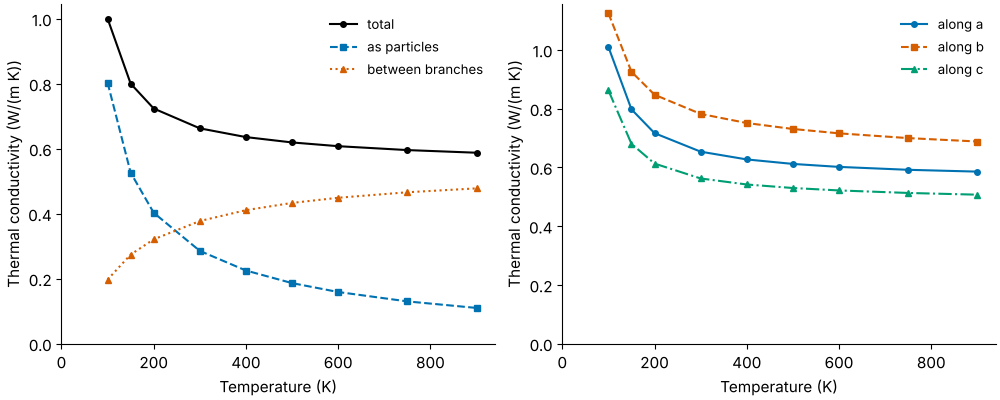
The lattice's thermal conductivity of ordering F3-1, from the first run (on a mesh, with Lorentzian lines), as the mean over directions with its two parts (left), and in total along the conventional cell's axes (right).

#### Which phonons carry it

| Frequency (THz) | Particle conductivity at 300 K (mW/(m K)) |
| --- | --- |
| 0.00 to 1.32 | 166.7 |
| 1.32 to 2.64 | 34.0 |
| 2.64 to 3.96 | 20.3 |
| 3.96 to 5.28 | 12.2 |
| 5.28 to 6.60 | 7.1 |
| 6.60 to 7.92 | 9.1 |
| 7.92 to 9.24 | 4.4 |
| 9.24 to 10.57 | 0.5 |
| 10.57 to 11.89 | 4.5 |
| 11.89 to 13.21 | 1.8 |
| 13.21 to 14.53 | 4.7 |
| 14.53 to 15.85 | 0.0 |
| 15.85 to 17.17 | 0.0 |
| 17.17 to 18.49 | 0.0 |
| 18.49 to 19.81 | 0.0 |
| 19.81 to 21.13 | 0.2 |
| 21.13 to 22.45 | 2.4 |
| 22.45 to 23.77 | 7.2 |
| 23.77 to 25.09 | 7.1 |
| 25.09 to 26.41 | 3.2 |

| Mean free path up to (nm) | Share of the particle conductivity |
| --- | --- |
| 0.12 | 0.5% |
| 0.24 | 4.9% |
| 0.48 | 17.4% |
| 0.96 | 32.1% |
| 1.9 | 42.1% |
| 3.9 | 50.7% |
| 7.7 | 62.4% |
| 15 | 74.6% |
| 31 | 91.7% |

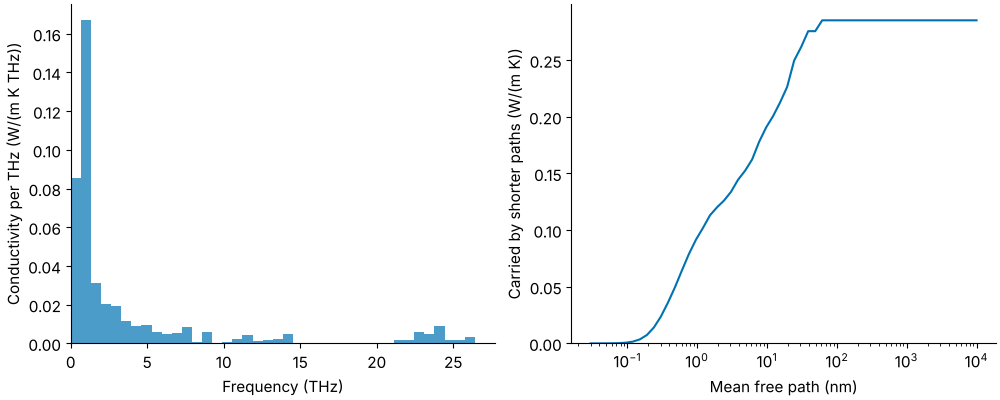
Which phonons of ordering F3-1 carry the particle part of the conductivity at 300 K, by frequency (left) and accumulated over mean free path (right). Half of it comes from under 1.1 THz, and half from paths shorter than 3.7 nm.

Walls a distance L apart add a rate of about v/L to each mode. This is the mean conductivity with them, taking the terms between branches as unchanged, beside that of an isotopically pure crystal.

| T (K) | Large crystal | L = 10 nm | L = 30 nm | L = 100 nm | L = 1,000 nm | No isotopes |
| --- | --- | --- | --- | --- | --- | --- |
| 100 | 1.00 | 0.520 | 0.658 | 0.810 | 0.968 | 1.00 |
| 300 | 0.662 | 0.566 | 0.608 | 0.640 | 0.660 | 0.668 |
| 600 | 0.608 | 0.573 | 0.591 | 0.601 | 0.607 | 0.611 |

#### Convergence

At 300 K, as means over directions in W/(m K):

| Run | Wave vectors | Range of the constants (Å) | As particles | Between branches | Total |
| --- | --- | --- | --- | --- | --- |
| Main | 252 | 5.89 | 0.285 | 0.377 | 0.662 |
| Coarser mesh | 100 | 5.89 | 0.257 | 0.372 | 0.629 |
| Coarser mesh and shorter range | 100 | 4.83 | 0.260 | 0.372 | 0.632 |

The bar below also uses the test against r²SCAN+rVV10 that was made for the thermal expansion, in which the potential's harmonic forces were 0.99 times DFT's, and its anharmonic ones 0.99 times.

The runs' differences give an error bar on the mean at 300 K. Where the finer mesh gives more, what a mesh misses is taken to go as its spacing. The particle part goes as the harmonic constants to the power 3.5, over the square of the cubic ones, and the coherence roughly as the root of the harmonic ones. Scaling each set to match DFT's forces gives the last two rows.

| Source | Arithmetic | Change (W/(m K)) |
| --- | --- | --- |
| Mesh, carried on to an endless one | (0.662 − 0.629)/(∛(252/100) − 1) | 0.091 |
| Range of the constants | 0.632 − 0.629 | 0.003 |
| The potential against DFT, in the particle part | 0.285 × (0.99²/0.99^3.5 − 1) | 0.004 |
| The potential against DFT, in the coherence | 0.377 × (1/√0.99 − 1) | 0.002 |

The root of the sum of their squares is 0.091 W/(m K).

A finite mesh misses the longest sound waves, and relaxation times treat collisions that keep the crystal momentum as if they resisted the flow. Both tend to make the value too low, and leaving out four-phonon scattering and defects makes it too high.

### Ordering F3-9

The structure (52 atoms in the primitive cell) is at rest in the potential, and its harmonic constants come from a supercell of 416 atoms.

#### How anharmonic it is

Six supercells were drawn at each temperature from the harmonic phonons' own distribution of displacements, with zero-point motion and without modes under 0.3 THz. The measure is the rms of the force that the harmonic constants miss, over the rms of the whole force. Perturbation theory is taken here to be rough where that passes 0.4.

| T (K) | All atoms | O | F | K | Ca | Se | Pb |
| --- | --- | --- | --- | --- | --- | --- | --- |
| 100 | 0.251 | 0.260 | 0.214 | 0.284 | 0.174 | 0.242 | 0.261 |
| 300 | 0.473 | 0.508 | 0.408 | 0.583 | 0.302 | 0.422 | 0.397 |
| 600 | 0.644 | 0.696 | 0.456 | 0.728 | 0.344 | 0.561 | 0.548 |

#### Third-order force constants

Each atom of the primitive cell was moved by ±0.03 Å along each axis, together with each atom within 5.71 Å of it, in a supercell of 156 atoms. That took 86,256 supercells. From the force F on a third atom, Φ = −[F(+,+) − F(+,−) − F(−,+) + F(−,−)]/(4h²), where h is the step. The constants were kept for the 54,424 ordered sets of three atoms, the first in the primitive cell, that all lie within that range of one another. They should not depend on the order of the three, and averaging over the orders changed them by 0.34%. They should also sum to zero over any one atom, since moving the whole crystal costs nothing. The cut-off breaks that rule slightly, and restoring it changed them by 0.48%.

#### Widths

A mode decays into two others, or merges with one, at a rate given by the golden rule, and its width is that rate over 2π. The sum runs over a mesh of 100 wave vectors, of which 51 are distinct, with tetrahedra for the conservation of energy. Natural isotopes add a width that doesn't depend on temperature. Widths here are full widths in THz, and a lifetime is τ = 1/(2π × width). These are the optical modes at Γ. The rule fails for a mode that is wider than its frequency, and overstates the isotopes' width in a flat branch. No separate long-range electric term is added to the phonons, so the splitting of longitudinal from transverse optical modes is missing at Γ and rough near it.

| Mode | THz | Width at 100 K | 300 K | 600 K | From isotopes | Lifetime at 300 K (ps) |
| --- | --- | --- | --- | --- | --- | --- |
| 4 | 1.10 | 0.1705 | 0.5639 | overdamped | 0.0000 | 0.282 |
| 5 | 1.15 | 0.1027 | 0.3438 | 0.6957 | 0.0000 | 0.463 |
| 6 | 1.31 | 0.0594 | 0.2006 | 0.4065 | 0.0001 | 0.793 |
| 7 | 1.46 | 0.1148 | 0.3832 | 0.7752 | 0.0001 | 0.415 |
| 8 | 1.68 | 0.0565 | 0.1896 | 0.3841 | 0.0002 | 0.839 |
| 9 | 1.70 | 0.0555 | 0.1828 | 0.3694 | 0.0000 | 0.870 |
| 10 | 1.78 | 0.0766 | 0.2536 | 0.5127 | 0.0001 | 0.627 |
| 11 | 1.80 | 0.0511 | 0.1706 | 0.3453 | 0.0001 | 0.932 |
| 12 | 1.89 | 0.1252 | 0.3962 | 0.7974 | 0.0002 | 0.402 |
| 13 | 1.90 | 0.0942 | 0.3096 | 0.6256 | 0.0002 | 0.514 |
| 14 | 2.04 | 0.0667 | 0.2200 | 0.4448 | 0.0001 | 0.723 |
| 15 | 2.06 | 0.0533 | 0.1797 | 0.3640 | 0.0003 | 0.884 |
| 16 | 2.16 | 0.0931 | 0.3025 | 0.6105 | 0.0002 | 0.526 |
| 17 | 2.19 | 0.0792 | 0.2635 | 0.5331 | 0.0003 | 0.603 |
| 18 | 2.24 | 0.0810 | 0.2636 | 0.5320 | 0.0003 | 0.603 |
| 19 | 2.25 | 0.0398 | 0.1364 | 0.2768 | 0.0003 | 1.16 |
| 20 | 2.36 | 0.0793 | 0.2630 | 0.5320 | 0.0005 | 0.604 |
| 21 | 2.37 | 0.2472 | 0.7693 | 1.5453 | 0.0003 | 0.207 |
| 22 | 2.46 | 0.0780 | 0.2643 | 0.5356 | 0.0004 | 0.601 |
| 23 | 2.51 | 0.0985 | 0.3167 | 0.6386 | 0.0004 | 0.502 |
| 24 | 2.54 | 0.0812 | 0.2666 | 0.5391 | 0.0005 | 0.596 |
| 25 | 2.58 | 0.0861 | 0.2755 | 0.5551 | 0.0006 | 0.577 |
| 26 | 2.60 | 0.0875 | 0.2882 | 0.5825 | 0.0003 | 0.552 |
| 27 | 2.64 | 0.1402 | 0.4449 | 0.8957 | 0.0006 | 0.357 |
| 28 | 2.72 | 0.1349 | 0.4334 | 0.8738 | 0.0004 | 0.367 |
| 29 | 2.76 | 0.0824 | 0.2685 | 0.5423 | 0.0004 | 0.592 |
| 30 | 2.88 | 0.1119 | 0.3560 | 0.7173 | 0.0007 | 0.446 |
| 31 | 2.91 | 0.1444 | 0.4610 | 0.9289 | 0.0006 | 0.345 |
| 32 | 2.98 | 0.1276 | 0.4206 | 0.8499 | 0.0007 | 0.378 |
| 33 | 2.99 | 0.1137 | 0.3664 | 0.7390 | 0.0007 | 0.434 |
| 34 | 3.02 | 0.1117 | 0.3541 | 0.7128 | 0.0011 | 0.448 |
| 35 | 3.07 | 0.1029 | 0.3308 | 0.6673 | 0.0005 | 0.480 |
| 36 | 3.08 | 0.3236 | 0.9779 | 1.9586 | 0.0006 | 0.163 |
| 37 | 3.11 | 0.0828 | 0.2729 | 0.5517 | 0.0007 | 0.582 |
| 38 | 3.15 | 0.0947 | 0.3029 | 0.6104 | 0.0010 | 0.524 |
| 39 | 3.19 | 0.1097 | 0.3462 | 0.6966 | 0.0012 | 0.458 |
| 40 | 3.23 | 0.0891 | 0.2848 | 0.5742 | 0.0010 | 0.557 |
| 41 | 3.27 | 0.1784 | 0.5476 | 1.0989 | 0.0007 | 0.290 |
| 42 | 3.45 | 0.1039 | 0.3300 | 0.6646 | 0.0013 | 0.480 |
| 43 | 3.47 | 0.0823 | 0.2611 | 0.5258 | 0.0011 | 0.607 |
| 44 | 3.50 | 0.2259 | 0.6918 | 1.3877 | 0.0013 | 0.230 |
| 45 | 3.52 | 0.1591 | 0.4901 | 0.9838 | 0.0011 | 0.324 |
| 46 | 3.55 | 0.1230 | 0.3822 | 0.7680 | 0.0010 | 0.415 |
| 47 | 3.56 | 0.1101 | 0.3382 | 0.6788 | 0.0015 | 0.468 |
| 48 | 3.61 | 0.1076 | 0.3317 | 0.6659 | 0.0019 | 0.477 |
| 49 | 3.63 | 0.1049 | 0.3233 | 0.6491 | 0.0012 | 0.490 |
| 50 | 3.71 | 0.1028 | 0.3165 | 0.6352 | 0.0021 | 0.500 |
| 51 | 3.74 | 0.1103 | 0.3389 | 0.6805 | 0.0019 | 0.467 |
| 52 | 3.74 | 0.1099 | 0.3378 | 0.6781 | 0.0012 | 0.469 |
| 53 | 3.85 | 0.1027 | 0.3085 | 0.6175 | 0.0013 | 0.514 |
| 54 | 3.88 | 0.1615 | 0.4838 | 0.9683 | 0.0017 | 0.328 |
| 55 | 3.89 | 0.1260 | 0.3827 | 0.7673 | 0.0015 | 0.414 |
| 56 | 3.97 | 0.1097 | 0.3379 | 0.6787 | 0.0010 | 0.470 |
| 57 | 3.98 | 0.1509 | 0.4516 | 0.9044 | 0.0011 | 0.352 |
| 58 | 4.03 | 0.1150 | 0.3468 | 0.6948 | 0.0014 | 0.457 |
| 59 | 4.08 | 0.1573 | 0.4749 | 0.9512 | 0.0009 | 0.334 |
| 60 | 4.14 | 0.1290 | 0.3884 | 0.7782 | 0.0013 | 0.408 |
| 61 | 4.18 | 0.1248 | 0.3743 | 0.7499 | 0.0010 | 0.424 |
| 62 | 4.21 | 0.0934 | 0.2858 | 0.5736 | 0.0015 | 0.554 |
| 63 | 4.27 | 0.1076 | 0.3235 | 0.6483 | 0.0011 | 0.490 |
| 64 | 4.28 | 0.1578 | 0.4679 | 0.9356 | 0.0009 | 0.339 |
| 65 | 4.29 | 0.0893 | 0.2716 | 0.5449 | 0.0013 | 0.583 |
| 66 | 4.32 | 0.0865 | 0.2610 | 0.5231 | 0.0013 | 0.607 |
| 67 | 4.39 | 0.1080 | 0.3216 | 0.6437 | 0.0013 | 0.493 |
| 68 | 4.42 | 0.0985 | 0.2928 | 0.5859 | 0.0017 | 0.541 |
| 69 | 4.52 | 0.0984 | 0.2923 | 0.5849 | 0.0017 | 0.541 |
| 70 | 4.57 | 0.1199 | 0.3593 | 0.7197 | 0.0016 | 0.441 |
| 71 | 4.58 | 0.1834 | 0.5349 | 1.0679 | 0.0011 | 0.297 |
| 72 | 4.59 | 0.0887 | 0.2646 | 0.5297 | 0.0022 | 0.597 |
| 73 | 4.65 | 0.1846 | 0.5417 | 1.0823 | 0.0014 | 0.293 |
| 74 | 4.67 | 0.1085 | 0.3252 | 0.6516 | 0.0026 | 0.486 |
| 75 | 4.73 | 0.1703 | 0.4974 | 0.9938 | 0.0004 | 0.320 |
| 76 | 4.74 | 0.1894 | 0.5561 | 1.1117 | 0.0006 | 0.286 |
| 77 | 4.82 | 0.1575 | 0.4639 | 0.9282 | 0.0007 | 0.343 |
| 78 | 4.91 | 0.1595 | 0.4634 | 0.9257 | 0.0005 | 0.343 |
| 79 | 4.96 | 0.1773 | 0.5166 | 1.0320 | 0.0009 | 0.308 |
| 80 | 5.01 | 0.1659 | 0.4866 | 0.9735 | 0.0019 | 0.326 |
| 81 | 5.07 | 0.1602 | 0.4759 | 0.9533 | 0.0010 | 0.334 |
| 82 | 5.17 | 0.1326 | 0.3865 | 0.7726 | 0.0013 | 0.410 |
| 83 | 5.27 | 0.2343 | 0.6885 | 1.3771 | 0.0005 | 0.231 |
| 84 | 5.42 | 0.1564 | 0.4628 | 0.9279 | 0.0006 | 0.343 |
| 85 | 5.47 | 0.2521 | 0.7258 | 1.4501 | 0.0006 | 0.219 |
| 86 | 5.55 | 0.1667 | 0.4819 | 0.9626 | 0.0017 | 0.329 |
| 87 | 5.64 | 0.1177 | 0.3508 | 0.7044 | 0.0011 | 0.452 |
| 88 | 5.71 | 0.2005 | 0.5924 | 1.1878 | 0.0010 | 0.268 |
| 89 | 5.88 | 0.2087 | 0.6253 | 1.2563 | 0.0027 | 0.253 |
| 90 | 5.99 | 0.1884 | 0.5311 | 1.0577 | 0.0003 | 0.300 |
| 91 | 6.09 | 0.2054 | 0.5733 | 1.1397 | 0.0017 | 0.277 |
| 92 | 6.14 | 0.1120 | 0.3229 | 0.6453 | 0.0071 | 0.482 |
| 93 | 6.16 | 0.1561 | 0.4471 | 0.8934 | 0.0012 | 0.355 |
| 94 | 6.31 | 0.1254 | 0.3529 | 0.7028 | 0.0004 | 0.451 |
| 95 | 6.50 | 0.1643 | 0.4587 | 0.9136 | 0.0010 | 0.346 |
| 96 | 6.64 | 0.1431 | 0.3979 | 0.7920 | 0.0013 | 0.399 |
| 97 | 6.99 | 0.1669 | 0.4666 | 0.9343 | 0.0029 | 0.339 |
| 98 | 7.05 | 0.1401 | 0.4027 | 0.8127 | 0.0021 | 0.393 |
| 99 | 7.09 | 0.1334 | 0.3834 | 0.7739 | 0.0057 | 0.409 |
| 100 | 7.29 | 0.1673 | 0.4929 | 1.0173 | 0.0028 | 0.321 |
| 101 | 7.49 | 0.1228 | 0.3545 | 0.7106 | 0.0005 | 0.448 |
| 102 | 7.58 | 0.1330 | 0.3700 | 0.7395 | 0.0229 | 0.405 |
| 103 | 8.36 | 0.1459 | 0.3787 | 0.7478 | 0.0896 | 0.340 |
| 104 | 8.58 | 0.1341 | 0.3553 | 0.7035 | 0.0194 | 0.425 |
| 105 | 10.15 | 0.1123 | 0.2948 | 0.5828 | 0.0003 | 0.539 |
| 106 | 10.35 | 0.1093 | 0.2878 | 0.5690 | 0.0002 | 0.553 |
| 107 | 10.57 | 0.0770 | 0.1896 | 0.3721 | 0.0009 | 0.836 |
| 108 | 10.64 | 0.0803 | 0.2009 | 0.3965 | 0.0184 | 0.726 |
| 109 | 10.70 | 0.0722 | 0.1745 | 0.3422 | 0.0056 | 0.884 |
| 110 | 10.71 | 0.0782 | 0.1919 | 0.3769 | 0.0090 | 0.792 |
| 111 | 10.81 | 0.0877 | 0.2137 | 0.4196 | 0.0056 | 0.726 |
| 112 | 10.87 | 0.0453 | 0.1087 | 0.2125 | 0.0069 | 1.38 |
| 113 | 11.08 | 0.0713 | 0.1691 | 0.3308 | 0.0062 | 0.908 |
| 114 | 11.13 | 0.0938 | 0.2261 | 0.4423 | 0.0208 | 0.645 |
| 115 | 11.19 | 0.0692 | 0.1719 | 0.3383 | 0.0088 | 0.881 |
| 116 | 11.20 | 0.0787 | 0.1940 | 0.3814 | 0.0051 | 0.799 |
| 117 | 11.23 | 0.0810 | 0.2008 | 0.3940 | 0.0081 | 0.762 |
| 118 | 11.28 | 0.0716 | 0.1713 | 0.3359 | 0.0101 | 0.877 |
| 119 | 11.48 | 0.0734 | 0.1784 | 0.3497 | 0.0036 | 0.875 |
| 120 | 11.52 | 0.0826 | 0.2036 | 0.3993 | 0.0068 | 0.757 |
| 121 | 11.58 | 0.0897 | 0.2161 | 0.4225 | 0.0070 | 0.713 |
| 122 | 11.69 | 0.0729 | 0.1701 | 0.3323 | 0.0053 | 0.907 |
| 123 | 12.02 | 0.0639 | 0.1669 | 0.3334 | 0.0149 | 0.875 |
| 124 | 12.14 | 0.0499 | 0.1394 | 0.2824 | 0.0238 | 0.975 |
| 125 | 12.87 | 0.0311 | 0.0745 | 0.1463 | 0.0000 | 2.13 |
| 126 | 13.14 | 0.0339 | 0.0748 | 0.1444 | 0.0294 | 1.53 |
| 127 | 13.21 | 0.0518 | 0.1265 | 0.2475 | 0.0026 | 1.23 |
| 128 | 13.50 | 0.0568 | 0.1330 | 0.2589 | 0.0158 | 1.07 |
| 129 | 13.62 | 0.0483 | 0.1198 | 0.2390 | 0.0147 | 1.18 |
| 130 | 13.75 | 0.0592 | 0.1421 | 0.2800 | 0.0019 | 1.11 |
| 131 | 13.98 | 0.0750 | 0.2829 | 0.6196 | 0.0370 | 0.498 |
| 132 | 13.99 | 0.0567 | 0.1631 | 0.3385 | 0.0645 | 0.699 |
| 133 | 20.97 | 0.2645 | 0.4632 | 0.8462 | 0.0851 | 0.290 |
| 134 | 21.12 | 0.1782 | 0.3231 | 0.5963 | 0.0316 | 0.449 |
| 135 | 21.23 | 0.3867 | 0.6488 | 1.1702 | 0.0210 | 0.238 |
| 136 | 21.49 | 0.0500 | 0.1411 | 0.2849 | 0.0059 | 1.08 |
| 137 | 22.34 | 0.0750 | 0.2112 | 0.4260 | 0.0450 | 0.621 |
| 138 | 22.38 | 0.0624 | 0.1757 | 0.3518 | 0.0335 | 0.761 |
| 139 | 22.88 | 0.0541 | 0.1389 | 0.2736 | 0.0313 | 0.935 |
| 140 | 23.04 | 0.0495 | 0.1368 | 0.2727 | 0.0260 | 0.978 |
| 141 | 23.53 | 0.0391 | 0.1339 | 0.2782 | 0.0032 | 1.16 |
| 142 | 23.56 | 0.0264 | 0.0985 | 0.2065 | 0.0521 | 1.06 |
| 143 | 23.76 | 0.0620 | 0.1571 | 0.3063 | 0.0518 | 0.762 |
| 144 | 23.76 | 0.0231 | 0.0630 | 0.1253 | 0.0617 | 1.28 |
| 145 | 24.03 | 0.0409 | 0.1088 | 0.2145 | 0.0120 | 1.32 |
| 146 | 24.27 | 0.0516 | 0.1325 | 0.2609 | 0.0776 | 0.757 |
| 147 | 24.40 | 0.0511 | 0.1252 | 0.2418 | 0.0225 | 1.08 |
| 148 | 25.18 | 0.0256 | 0.0613 | 0.1177 | 0.0000 | 2.60 |
| 149 | 25.22 | 0.0394 | 0.0892 | 0.1690 | 0.1116 | 0.793 |
| 150 | 25.36 | 0.0513 | 0.1216 | 0.2328 | 0.0072 | 1.24 |
| 151 | 25.56 | 0.0738 | 0.1603 | 0.3003 | 0.0412 | 0.790 |
| 152 | 25.63 | 0.0381 | 0.0834 | 0.1569 | 0.0051 | 1.80 |
| 153 | 25.67 | 0.0667 | 0.1474 | 0.2772 | 0.0281 | 0.907 |
| 154 | 25.78 | 0.0400 | 0.0852 | 0.1592 | 0.0504 | 1.17 |
| 155 | 26.03 | 0.0507 | 0.1044 | 0.1934 | 0.0583 | 0.978 |
| 156 | 26.12 | 0.0553 | 0.1196 | 0.2239 | 0.0344 | 1.03 |

Over the whole mesh at 300 K, with the branches numbered by frequency and the means weighted by heat capacity:

| Branch | Mean THz | Heat capacity (kJ/(m³ K)) | Mean speed (km/s) | Mean width (THz) | Particle conductivity (mW/(m K)) |
| --- | --- | --- | --- | --- | --- |
| 1 | 0.71 | 15.5 | 1.095 | 0.3656 | 25.1 |
| 2 | 0.92 | 15.5 | 1.252 | 0.1304 | 26.1 |
| 3 | 1.07 | 15.5 | 0.976 | 0.2145 | 10.1 |
| 4 | 1.19 | 15.7 | 0.756 | 0.2149 | 6.2 |
| 5 | 1.29 | 15.6 | 0.719 | 0.1950 | 3.4 |
| 6 | 1.39 | 15.6 | 0.617 | 0.2219 | 1.8 |
| 7 | 1.48 | 15.6 | 0.613 | 0.2111 | 2.5 |
| 8 | 1.57 | 15.6 | 0.594 | 0.2180 | 1.8 |
| 9 | 1.66 | 15.6 | 0.507 | 0.2517 | 1.1 |
| 10 | 1.74 | 15.6 | 0.459 | 0.2587 | 0.9 |
| 11 | 1.81 | 15.6 | 0.461 | 0.2646 | 0.9 |
| 12 | 1.87 | 15.6 | 0.439 | 0.2928 | 0.7 |
| 13 | 1.94 | 15.6 | 0.426 | 0.3228 | 0.6 |
| 14 | 2.00 | 15.6 | 0.480 | 0.3051 | 0.8 |
| 15 | 2.07 | 15.6 | 0.531 | 0.2928 | 1.1 |
| 16 | 2.13 | 15.5 | 0.478 | 0.3048 | 0.8 |
| 17 | 2.20 | 15.5 | 0.467 | 0.3098 | 0.8 |
| 18 | 2.25 | 15.5 | 0.463 | 0.2880 | 0.8 |
| 19 | 2.30 | 15.5 | 0.423 | 0.2735 | 0.7 |
| 20 | 2.36 | 15.5 | 0.401 | 0.2736 | 0.7 |
| 21 | 2.41 | 15.5 | 0.428 | 0.3097 | 0.7 |
| 22 | 2.47 | 15.5 | 0.449 | 0.3091 | 0.7 |
| 23 | 2.52 | 15.5 | 0.529 | 0.3118 | 1.0 |
| 24 | 2.58 | 15.5 | 0.470 | 0.3405 | 0.6 |
| 25 | 2.63 | 15.5 | 0.389 | 0.3364 | 0.5 |
| 26 | 2.68 | 15.5 | 0.407 | 0.3495 | 0.5 |
| 27 | 2.72 | 15.5 | 0.396 | 0.3385 | 0.5 |
| 28 | 2.77 | 15.4 | 0.357 | 0.3425 | 0.4 |
| 29 | 2.82 | 15.4 | 0.380 | 0.3706 | 0.4 |
| 30 | 2.87 | 15.4 | 0.413 | 0.3745 | 0.5 |
| 31 | 2.91 | 15.4 | 0.355 | 0.3895 | 0.3 |
| 32 | 2.96 | 15.4 | 0.361 | 0.3528 | 0.5 |
| 33 | 3.00 | 15.4 | 0.328 | 0.3501 | 0.3 |
| 34 | 3.04 | 15.4 | 0.360 | 0.3509 | 0.4 |
| 35 | 3.09 | 15.4 | 0.394 | 0.3740 | 0.5 |
| 36 | 3.13 | 15.4 | 0.333 | 0.4077 | 0.3 |
| 37 | 3.17 | 15.4 | 0.338 | 0.3880 | 0.3 |
| 38 | 3.20 | 15.4 | 0.337 | 0.3656 | 0.3 |
| 39 | 3.24 | 15.4 | 0.369 | 0.3845 | 0.4 |
| 40 | 3.28 | 15.3 | 0.403 | 0.3585 | 0.4 |
| 41 | 3.33 | 15.3 | 0.366 | 0.4029 | 0.3 |
| 42 | 3.38 | 15.3 | 0.370 | 0.4211 | 0.3 |
| 43 | 3.43 | 15.3 | 0.318 | 0.4280 | 0.2 |
| 44 | 3.46 | 15.3 | 0.377 | 0.4023 | 0.3 |
| 45 | 3.51 | 15.3 | 0.330 | 0.3917 | 0.3 |
| 46 | 3.55 | 15.3 | 0.331 | 0.4081 | 0.3 |
| 47 | 3.59 | 15.3 | 0.348 | 0.3829 | 0.3 |
| 48 | 3.62 | 15.3 | 0.374 | 0.3735 | 0.4 |
| 49 | 3.67 | 15.3 | 0.335 | 0.3860 | 0.3 |
| 50 | 3.70 | 15.2 | 0.339 | 0.3827 | 0.3 |
| 51 | 3.74 | 15.2 | 0.357 | 0.3913 | 0.3 |
| 52 | 3.78 | 15.2 | 0.398 | 0.3751 | 0.4 |
| 53 | 3.82 | 15.2 | 0.342 | 0.4157 | 0.3 |
| 54 | 3.87 | 15.2 | 0.302 | 0.4226 | 0.2 |
| 55 | 3.90 | 15.2 | 0.322 | 0.4467 | 0.2 |
| 56 | 3.94 | 15.2 | 0.326 | 0.4162 | 0.2 |
| 57 | 3.99 | 15.2 | 0.376 | 0.3854 | 0.4 |
| 58 | 4.04 | 15.2 | 0.354 | 0.3667 | 0.3 |
| 59 | 4.09 | 15.2 | 0.370 | 0.3799 | 0.4 |
| 60 | 4.12 | 15.1 | 0.318 | 0.3882 | 0.3 |
| 61 | 4.17 | 15.1 | 0.301 | 0.3795 | 0.2 |
| 62 | 4.22 | 15.1 | 0.325 | 0.3895 | 0.3 |
| 63 | 4.26 | 15.1 | 0.294 | 0.3654 | 0.2 |
| 64 | 4.30 | 15.1 | 0.298 | 0.3487 | 0.3 |
| 65 | 4.34 | 15.1 | 0.289 | 0.3741 | 0.2 |
| 66 | 4.38 | 15.1 | 0.330 | 0.3540 | 0.3 |
| 67 | 4.43 | 15.1 | 0.340 | 0.3573 | 0.3 |
| 68 | 4.47 | 15.0 | 0.334 | 0.3506 | 0.3 |
| 69 | 4.52 | 15.0 | 0.345 | 0.3696 | 0.3 |
| 70 | 4.57 | 15.0 | 0.362 | 0.3822 | 0.3 |
| 71 | 4.61 | 15.0 | 0.357 | 0.4142 | 0.3 |
| 72 | 4.65 | 15.0 | 0.311 | 0.4168 | 0.2 |
| 73 | 4.69 | 15.0 | 0.320 | 0.4105 | 0.3 |
| 74 | 4.75 | 15.0 | 0.397 | 0.4191 | 0.3 |
| 75 | 4.82 | 14.9 | 0.450 | 0.4585 | 0.4 |
| 76 | 4.88 | 14.9 | 0.386 | 0.4763 | 0.3 |
| 77 | 4.94 | 14.9 | 0.389 | 0.4740 | 0.3 |
| 78 | 4.99 | 14.9 | 0.383 | 0.4793 | 0.3 |
| 79 | 5.04 | 14.9 | 0.338 | 0.4750 | 0.3 |
| 80 | 5.10 | 14.9 | 0.401 | 0.4788 | 0.3 |
| 81 | 5.17 | 14.8 | 0.445 | 0.4782 | 0.4 |
| 82 | 5.23 | 14.8 | 0.434 | 0.4795 | 0.4 |
| 83 | 5.32 | 14.8 | 0.458 | 0.5961 | 0.5 |
| 84 | 5.40 | 14.8 | 0.496 | 0.5519 | 0.5 |
| 85 | 5.49 | 14.7 | 0.392 | 0.5508 | 0.3 |
| 86 | 5.57 | 14.7 | 0.408 | 0.5064 | 0.3 |
| 87 | 5.66 | 14.7 | 0.420 | 0.5120 | 0.4 |
| 88 | 5.75 | 14.6 | 0.367 | 0.4967 | 0.3 |
| 89 | 5.86 | 14.6 | 0.261 | 0.5744 | 0.1 |
| 90 | 5.95 | 14.6 | 0.404 | 0.5533 | 0.3 |
| 91 | 6.07 | 14.5 | 0.374 | 0.4726 | 0.3 |
| 92 | 6.16 | 14.5 | 0.301 | 0.4386 | 0.2 |
| 93 | 6.25 | 14.5 | 0.329 | 0.4220 | 0.2 |
| 94 | 6.34 | 14.4 | 0.319 | 0.3878 | 0.3 |
| 95 | 6.45 | 14.4 | 0.507 | 0.4417 | 0.6 |
| 96 | 6.60 | 14.3 | 0.591 | 0.4229 | 0.9 |
| 97 | 6.75 | 14.3 | 0.736 | 0.4045 | 1.2 |
| 98 | 6.88 | 14.2 | 0.794 | 0.4116 | 1.7 |
| 99 | 7.05 | 14.1 | 0.423 | 0.4853 | 0.4 |
| 100 | 7.24 | 14.1 | 0.515 | 0.4945 | 0.5 |
| 101 | 7.67 | 13.9 | 0.784 | 0.3881 | 1.5 |
| 102 | 7.73 | 13.8 | 0.801 | 0.4055 | 1.4 |
| 103 | 8.38 | 13.5 | 0.304 | 0.4037 | 0.2 |
| 104 | 8.70 | 13.4 | 1.399 | 0.3966 | 3.9 |
| 105 | 10.17 | 12.7 | 0.163 | 0.2840 | 0.1 |
| 106 | 10.31 | 12.6 | 0.286 | 0.2709 | 0.2 |
| 107 | 10.61 | 12.4 | 0.184 | 0.1869 | 0.1 |
| 108 | 10.64 | 12.4 | 0.157 | 0.2149 | 0.1 |
| 109 | 10.72 | 12.4 | 0.165 | 0.1956 | 0.1 |
| 110 | 10.77 | 12.3 | 0.108 | 0.2123 | 0.0 |
| 111 | 10.85 | 12.3 | 0.226 | 0.1617 | 0.3 |
| 112 | 10.95 | 12.2 | 0.317 | 0.1548 | 0.6 |
| 113 | 11.08 | 12.2 | 0.191 | 0.1909 | 0.2 |
| 114 | 11.13 | 12.1 | 0.146 | 0.2193 | 0.1 |
| 115 | 11.19 | 12.1 | 0.182 | 0.1938 | 0.1 |
| 116 | 11.25 | 12.1 | 0.204 | 0.2034 | 0.2 |
| 117 | 11.30 | 12.0 | 0.229 | 0.2014 | 0.2 |
| 118 | 11.40 | 12.0 | 0.426 | 0.2123 | 0.7 |
| 119 | 11.50 | 11.9 | 0.398 | 0.2064 | 0.7 |
| 120 | 11.58 | 11.9 | 0.307 | 0.1952 | 0.4 |
| 121 | 11.64 | 11.9 | 0.344 | 0.2238 | 0.4 |
| 122 | 11.71 | 11.8 | 0.345 | 0.2351 | 0.4 |
| 123 | 12.00 | 11.7 | 0.227 | 0.1584 | 0.2 |
| 124 | 12.12 | 11.6 | 0.221 | 0.1678 | 0.2 |
| 125 | 12.96 | 11.1 | 0.322 | 0.0989 | 0.8 |
| 126 | 13.18 | 11.0 | 0.223 | 0.1028 | 0.3 |
| 127 | 13.32 | 10.9 | 0.374 | 0.1401 | 0.7 |
| 128 | 13.49 | 10.8 | 0.309 | 0.1409 | 0.5 |
| 129 | 13.66 | 10.7 | 0.261 | 0.1439 | 0.3 |
| 130 | 13.83 | 10.6 | 0.301 | 0.1745 | 0.4 |
| 131 | 13.99 | 10.5 | 0.300 | 0.2751 | 0.3 |
| 132 | 14.10 | 10.4 | 0.541 | 0.2805 | 0.7 |
| 133 | 20.97 | 6.6 | 0.231 | 0.4536 | 0.0 |
| 134 | 21.16 | 6.5 | 0.338 | 0.4639 | 0.1 |
| 135 | 21.34 | 6.4 | 0.529 | 0.4307 | 0.6 |
| 136 | 21.72 | 6.3 | 0.867 | 0.1968 | 1.5 |
| 137 | 22.39 | 5.9 | 0.515 | 0.2100 | 0.6 |
| 138 | 22.63 | 5.8 | 1.033 | 0.1717 | 2.5 |
| 139 | 22.96 | 5.7 | 0.564 | 0.1722 | 0.8 |
| 140 | 23.12 | 5.6 | 0.568 | 0.1871 | 0.6 |
| 141 | 23.58 | 5.4 | 0.201 | 0.1648 | 0.1 |
| 142 | 23.69 | 5.3 | 0.355 | 0.1415 | 0.3 |
| 143 | 23.80 | 5.3 | 0.300 | 0.1405 | 0.2 |
| 144 | 23.93 | 5.2 | 0.827 | 0.1366 | 2.2 |
| 145 | 24.15 | 5.1 | 0.620 | 0.1535 | 1.3 |
| 146 | 24.27 | 5.1 | 0.344 | 0.1630 | 0.4 |
| 147 | 24.48 | 5.0 | 0.728 | 0.1314 | 1.5 |
| 148 | 25.05 | 4.8 | 0.545 | 0.1292 | 0.8 |
| 149 | 25.24 | 4.7 | 0.188 | 0.2548 | 0.1 |
| 150 | 25.42 | 4.6 | 0.573 | 0.1383 | 0.7 |
| 151 | 25.59 | 4.5 | 0.305 | 0.1658 | 0.2 |
| 152 | 25.70 | 4.5 | 0.361 | 0.1395 | 0.3 |
| 153 | 25.77 | 4.5 | 0.434 | 0.1513 | 0.4 |
| 154 | 25.87 | 4.4 | 0.477 | 0.1353 | 0.6 |
| 155 | 26.02 | 4.4 | 0.485 | 0.1501 | 0.5 |
| 156 | 26.14 | 4.3 | 0.487 | 0.1457 | 0.4 |

The heat capacity comes to 2.02 MJ/(m³ K), and the last column to 0.151 W/(m K). The mean mode moves at 0.42 km/s and has a width of 0.34 THz, against a mean spacing between branches of 26.31/156 = 0.17 THz. Weighted by the particle conductivity, the median speed is 1.25 km/s, the median lifetime 1.1 ps and the median mean free path 1.0 nm.

#### The conductivity

Conductivities are in W/(m K). x, y and z are the Cartesian axes in which the conventional cell's unit vectors are a = (1.000, 0.000, 0.000), b = (−0.469, 0.883, 0.000), c = (−0.032, −0.292, 0.956).

| T (K) | xx | yy | zz | yz | xz | xy | Mean as particles | Mean between branches | Mean in total | Width ÷ frequency, capped at 100%, mean by heat capacity |
| --- | --- | --- | --- | --- | --- | --- | --- | --- | --- | --- |
| 50 | 0.866 | 0.945 | 1.006 | 0.174 | 0.114 | 0.124 | 0.793 | 0.146 | 0.939 | 1.8% |
| 100 | 0.632 | 0.642 | 0.728 | 0.061 | 0.049 | 0.103 | 0.366 | 0.301 | 0.667 | 3.6% |
| 150 | 0.595 | 0.590 | 0.684 | 0.038 | 0.036 | 0.100 | 0.255 | 0.369 | 0.623 | 5.1% |
| 200 | 0.581 | 0.571 | 0.672 | 0.027 | 0.031 | 0.098 | 0.202 | 0.405 | 0.608 | 6.5% |
| 300 | 0.568 | 0.556 | 0.673 | 0.014 | 0.027 | 0.095 | 0.151 | 0.448 | 0.599 | 9.0% |
| 400 | 0.559 | 0.549 | 0.677 | 0.008 | 0.026 | 0.094 | 0.123 | 0.472 | 0.595 | 11.4% |
| 500 | 0.552 | 0.542 | 0.678 | 0.004 | 0.025 | 0.093 | 0.104 | 0.487 | 0.591 | 13.8% |
| 600 | 0.546 | 0.536 | 0.677 | 0.002 | 0.024 | 0.092 | 0.090 | 0.497 | 0.586 | 16.2% |
| 750 | 0.540 | 0.528 | 0.674 | 0.000 | 0.024 | 0.092 | 0.074 | 0.507 | 0.581 | 19.8% |
| 900 | 0.536 | 0.521 | 0.672 | −0.001 | 0.024 | 0.093 | 0.063 | 0.513 | 0.576 | 23.4% |

At 300 K the principal values are 0.466, 0.635 and 0.696, and the terms between branches give 75% of the mean. From 300 to 600 K the mean goes as T to the power −0.03, where particles with a classical heat capacity would give −1. The value at 50 K hangs on few modes, and is the least sure.

With the heat capacity C, the mean conductivity gives the diffusivity κ/C, which sets how fast a change of temperature spreads, and the effusivity √(κC), which sets how much heat a surface takes up.

| T (K) | κ (W/(m K)) | C (MJ/(m³ K)) | Diffusivity (mm²/s) | Effusivity (W √s/(m² K)) |
| --- | --- | --- | --- | --- |
| 100 | 0.667 | 1.25 | 0.533 | 910 |
| 300 | 0.599 | 2.02 | 0.296 | 1100 |
| 600 | 0.586 | 2.30 | 0.255 | 1160 |

#### Which phonons carry it

| Frequency (THz) | Particle conductivity at 300 K (mW/(m K)) |
| --- | --- |
| 0.00 to 1.31 | 69.4 |
| 1.31 to 2.63 | 20.5 |
| 2.63 to 3.94 | 11.1 |
| 3.94 to 5.26 | 8.0 |
| 5.26 to 6.57 | 5.0 |
| 6.57 to 7.88 | 6.8 |
| 7.88 to 9.20 | 4.2 |
| 9.20 to 10.51 | 0.4 |
| 10.51 to 11.83 | 4.6 |
| 11.83 to 13.14 | 1.3 |
| 13.14 to 14.46 | 3.2 |
| 14.46 to 15.77 | 0.0 |
| 15.77 to 17.08 | 0.0 |
| 17.08 to 18.40 | 0.0 |
| 18.40 to 19.71 | 0.0 |
| 19.71 to 21.03 | 0.0 |
| 21.03 to 22.34 | 2.3 |
| 22.34 to 23.65 | 4.5 |
| 23.65 to 24.97 | 6.1 |
| 24.97 to 26.28 | 3.9 |

| Mean free path up to (nm) | Share of the particle conductivity |
| --- | --- |
| 0.12 | 2.4% |
| 0.24 | 13.8% |
| 0.48 | 32.1% |
| 0.96 | 49.1% |
| 1.9 | 57.4% |
| 3.9 | 67.1% |
| 7.7 | 81.2% |
| 15 | 89.2% |

Walls a distance L apart add a rate of about v/L to each mode. This is the mean conductivity with them, taking the terms between branches as unchanged, beside that of an isotopically pure crystal.

| T (K) | Large crystal | L = 10 nm | L = 30 nm | L = 100 nm | L = 1,000 nm | No isotopes |
| --- | --- | --- | --- | --- | --- | --- |
| 100 | 0.667 | 0.502 | 0.563 | 0.618 | 0.661 | 0.670 |
| 300 | 0.599 | 0.567 | 0.584 | 0.593 | 0.598 | 0.603 |
| 600 | 0.586 | 0.576 | 0.582 | 0.585 | 0.586 | 0.589 |

#### Convergence

At 300 K, as means over directions in W/(m K):

| Run | Wave vectors | Range of the constants (Å) | As particles | Between branches | Total |
| --- | --- | --- | --- | --- | --- |
| Main | 100 | 5.71 | 0.151 | 0.448 | 0.599 |
| Coarser mesh | 27 | 5.71 | 0.133 | 0.445 | 0.578 |
| Coarser mesh and shorter range | 27 | 4.68 | 0.140 | 0.444 | 0.584 |

The bar below also uses the test against r²SCAN+rVV10 that was made for the thermal expansion, in which the potential's harmonic forces were 0.98 times DFT's, and its anharmonic ones 1.00 times.

The runs' differences give an error bar on the mean at 300 K. Where the finer mesh gives more, what a mesh misses is taken to go as its spacing. The particle part goes as the harmonic constants to the power 3.5, over the square of the cubic ones, and the coherence roughly as the root of the harmonic ones. Scaling each set to match DFT's forces gives the last two rows.

| Source | Arithmetic | Change (W/(m K)) |
| --- | --- | --- |
| Mesh, carried on to an endless one | (0.599 − 0.578)/(∛(100/27) − 1) | 0.038 |
| Range of the constants | 0.584 − 0.578 | 0.006 |
| The potential against DFT, in the particle part | 0.151 × (1.00²/0.98^3.5 − 1) | 0.011 |
| The potential against DFT, in the coherence | 0.448 × (1/√0.98 − 1) | 0.005 |

The root of the sum of their squares is 0.040 W/(m K).

A finite mesh misses the longest sound waves, and relaxation times treat collisions that keep the crystal momentum as if they resisted the flow. Both tend to make the value too low, and leaving out four-phonon scattering and defects makes it too high.

### The polymorph's values

| T (K) | Mean over directions (W/(m K)) | Share from coherence between branches | Spread among orderings |
| --- | --- | --- | --- |
| 100 | 0.964 | 22% | 0.10 |
| 200 | 0.711 | 46% | 0.036 |
| 300 | 0.656 | 59% | 0.020 |
| 600 | 0.605 | 75% | 0.0066 |
| 900 | 0.586 | 82% | 0.0035 |

At 300 K the mean is 0.66 ± 0.09 W/(m K). That bar is the mean's alone, and covers the mesh and the range of the third-order constants, and the potential's difference from DFT. It doesn't cover the harmonic supercell's size, four-phonon scattering, the shift of frequencies with temperature or defects, which may matter more.

At 300 K ordering F3-1 conducts 0.653, 0.782 and 0.562 W/(m K) along its conventional axes a, b and c. Half of its particle part comes from mean free paths under 3.7 nm, and grains of 30 nm would bring the average over the orderings down to 0.606 W/(m K).

The error bar is the weighted mean of the orderings' own, which are 0.091 for ordering F3-1 and 0.040 for ordering F3-9. In ordering F3-9 the modes' widths at 300 K average 9% of their frequencies, counting none as over 100%, and modes wider than their frequency hold 0.0% of the heat capacity. The theory takes the widths to be small, so the value is far rougher than its bar. In ordering F3-1 51% of the rms force at 600 K isn't harmonic, so its values at that temperature and above are rough. For K in ordering F3-1 43% of the rms force isn't harmonic at 300 K, so that element's motion is rough from there. In ordering F3-9 47% of the rms force at 300 K isn't harmonic, so its values at that temperature and above are rough. No separate long-range electric term is added to the phonons, so the splitting of longitudinal from transverse optical modes is missing at Γ and rough near it. The values are for a perfect crystal, and assume that the phase survives at each temperature.





Further known sources of error: the Lorentzian lines, which overstate the terms between branches; a numerical error that none of the above covers.

## Powder patterns and thermal motion of polymorph F3

DFT here is VASP in r²SCAN+rVV10.

The phonons here are calculated in the learned interatomic potential that was used for the structure search.

A powder pattern is how a laboratory would recognise the phase. The lines' places follow from the cell by Bragg's law, λ = 2d sin θ, and their strengths from the structure factor F = Σ f·exp(−2π² g·U·g)·exp(2πi g·r), summed over the atoms. Here g is the reciprocal vector of length 1/d, r an atom's place, U its tensor of mean square displacements, and f its scattering strength. For X-rays f starts at the atomic number and falls with sin θ/λ, and for neutrons it's a fixed length, which doesn't grow with the atomic number. Both come from standard tables for neutral, natural atoms. The wavelength is set to λ = 1.5406 Å (copper Kα₁) throughout.

Polymorph F3 is an ensemble of orderings. Patterns were simulated for ordering F3-1 (P1, 26 atoms) and ordering F3-9 (P-1, 52 atoms), which stand for 89% and 11% of its weight at 300 K, each for itself and for any uncalculated orderings that are assigned to it. The drawn pattern is their sum with those weights. Each is a periodic ordering, so disorder within a crystal isn't included.

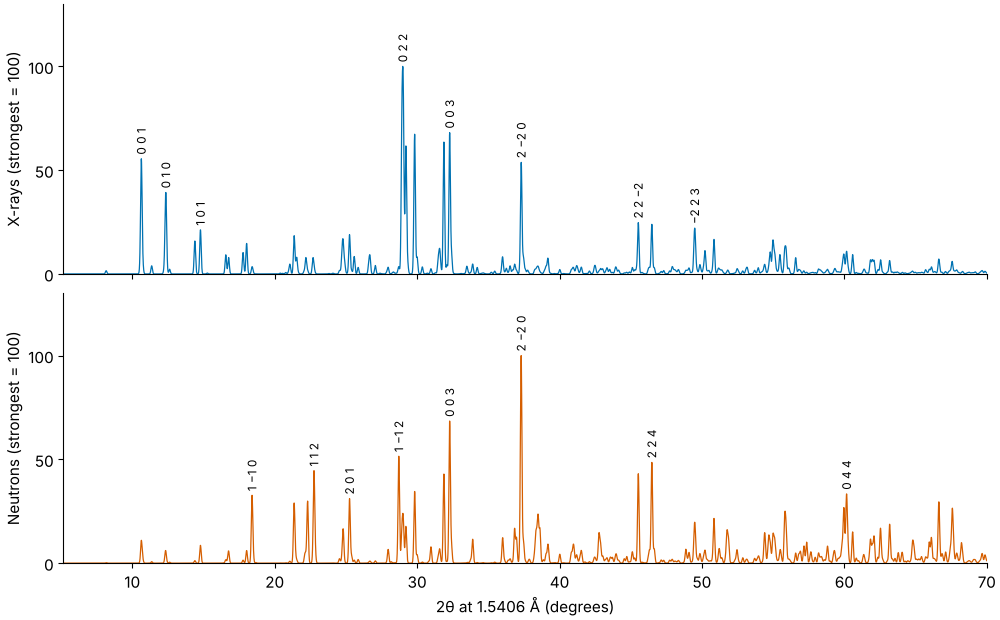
The calculated powder pattern of ordering F3-1 and ordering F3-9, added by their weights as separate crystallites, for X-rays (top) and neutrons (bottom). Lines are given a full width of 0.12°, and some strong peaks are labelled, in the conventional cell of ordering F3-1, by the reflection that adds the most at their top.

### Ordering F3-1

DFT's static cell, in P1, has a = 7.256, b = 7.402 and c = 8.628 Å, with α = 75.7°, β = 78.0° and γ = 81.6°. The thermal strain comes from the learned potential's phonons in twelve strained cells. To first order it is the elastic compliance times Σ E·γ/V, where E is a mode's energy with its zero-point part, γ its Grüneisen tensor and V the volume. At 300 K that gives 1.30%, 0.54% and 1.14% along a, b and c. The cell then has a = 7.350, b = 7.442 and c = 8.726 Å, with α = 75.7°, β = 77.7° and γ = 81.3°, which is 2.8% larger in volume. The fractional coordinates are left as DFT's.

#### Thermal motion

An atom of mass m has U = Σ E·e·e*/(m·ω²), averaged over the mesh's wave vectors and summed over the branches, where E is a mode's energy with its zero-point part and e the atom's part of its eigenvector. These come from the learned potential's harmonic phonons, on a mesh of 10×10×8. A finite mesh misses a little of the longest waves' motion. At 300 K the distinct sites have the following, in Å², with B = 8π²U for the mean.

| Element and Wyckoff letter | x | y | z | Least U | Middle | Greatest | Mean U | B |
| --- | --- | --- | --- | --- | --- | --- | --- | --- |
| O a | 0.0785 | 0.0357 | 0.2215 | 0.0098 | 0.0269 | 0.0387 | 0.0251 | 1.98 |
| O a | 0.3181 | 0.2623 | 0.2468 | 0.0104 | 0.0166 | 0.0438 | 0.0236 | 1.86 |
| O a | 0.9520 | 0.3301 | 0.3511 | 0.0131 | 0.0252 | 0.0321 | 0.0234 | 1.85 |
| O a | 0.6590 | 0.7354 | 0.8069 | 0.0130 | 0.0336 | 0.0414 | 0.0293 | 2.32 |
| O a | 0.4745 | 0.1528 | 0.6101 | 0.0109 | 0.0174 | 0.0307 | 0.0197 | 1.55 |
| O a | 0.9138 | 0.9778 | 0.7553 | 0.0113 | 0.0207 | 0.0300 | 0.0207 | 1.63 |
| O a | 0.5555 | 0.5204 | 0.2668 | 0.0102 | 0.0182 | 0.0300 | 0.0195 | 1.54 |
| O a | 0.7947 | 0.7809 | 0.1637 | 0.0096 | 0.0222 | 0.0433 | 0.0250 | 1.98 |
| O a | 0.4690 | 0.8466 | 0.3516 | 0.0115 | 0.0205 | 0.0281 | 0.0201 | 1.58 |
| O a | 0.1932 | 0.2252 | 0.8483 | 0.0102 | 0.0281 | 0.0430 | 0.0271 | 2.14 |
| O a | 0.9997 | 0.6662 | 0.6402 | 0.0123 | 0.0228 | 0.0291 | 0.0214 | 1.69 |
| O a | 0.4278 | 0.4787 | 0.6879 | 0.0111 | 0.0214 | 0.0347 | 0.0224 | 1.77 |
| F a | 0.7374 | 0.2336 | 0.0015 | 0.0097 | 0.0221 | 0.0248 | 0.0189 | 1.49 |
| F a | 0.2034 | 0.7626 | 0.9951 | 0.0093 | 0.0174 | 0.0234 | 0.0167 | 1.32 |
| K a | 0.9491 | 0.5122 | 0.9971 | 0.0151 | 0.0270 | 0.0324 | 0.0248 | 1.96 |
| K a | 0.7986 | 0.3569 | 0.6691 | 0.0165 | 0.0184 | 0.0231 | 0.0194 | 1.53 |
| K a | 0.1613 | 0.6481 | 0.3229 | 0.0158 | 0.0188 | 0.0214 | 0.0187 | 1.48 |
| K a | 0.4764 | 0.9813 | 0.0055 | 0.0166 | 0.0251 | 0.0309 | 0.0242 | 1.91 |
| K a | 0.4525 | 0.4881 | 0.9840 | 0.0111 | 0.0125 | 0.0349 | 0.0195 | 1.54 |
| K a | 0.3073 | 0.8313 | 0.6724 | 0.0133 | 0.0148 | 0.0194 | 0.0158 | 1.25 |
| Ca a | 0.9807 | 0.0044 | 0.9962 | 0.0079 | 0.0100 | 0.0117 | 0.0099 | 0.78 |
| Se a | 0.1257 | 0.1484 | 0.3545 | 0.0091 | 0.0103 | 0.0125 | 0.0106 | 0.84 |
| Se a | 0.2984 | 0.3263 | 0.6564 | 0.0106 | 0.0115 | 0.0127 | 0.0116 | 0.92 |
| Se a | 0.6526 | 0.6777 | 0.3356 | 0.0096 | 0.0110 | 0.0122 | 0.0109 | 0.86 |
| Se a | 0.8242 | 0.8430 | 0.6590 | 0.0104 | 0.0125 | 0.0138 | 0.0122 | 0.97 |
| Pb a | 0.6204 | 0.1812 | 0.3310 | 0.0114 | 0.0130 | 0.0133 | 0.0126 | 0.99 |

| T (K) | Mean U of O | Mean U of F | Mean U of K | Mean U of Ca | Mean U of Se | Mean U of Pb |
| --- | --- | --- | --- | --- | --- | --- |
| 0 | 0.0052 | 0.0050 | 0.0040 | 0.0023 | 0.0018 | 0.0014 |
| 100 | 0.0093 | 0.0075 | 0.0077 | 0.0040 | 0.0042 | 0.0044 |
| 200 | 0.0160 | 0.0124 | 0.0139 | 0.0068 | 0.0077 | 0.0084 |
| 300 | 0.0231 | 0.0178 | 0.0204 | 0.0099 | 0.0114 | 0.0126 |
| 400 | 0.0304 | 0.0233 | 0.0270 | 0.0130 | 0.0151 | 0.0167 |
| 600 | 0.0451 | 0.0345 | 0.0403 | 0.0193 | 0.0225 | 0.0251 |
| 900 | 0.0673 | 0.0515 | 0.0603 | 0.0287 | 0.0336 | 0.0376 |

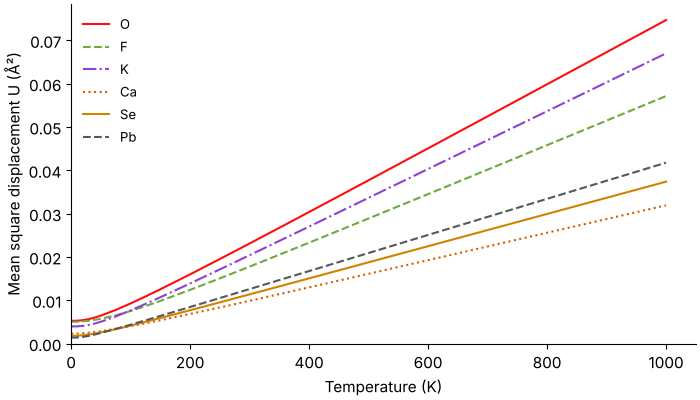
The harmonic mean square displacement along one direction in ordering F3-1, averaged over directions and over each element's atoms. What remains at 0 K is zero-point motion.

#### The strongest X-ray line, worked through

For 0 0 3, d = 2.7706 Å, so 2θ = 32.28° and sin θ/λ = 0.1805 per Å. Each element's sum is over its atoms in the calculated cell of 26, and holds their phases and thermal factors.

| Element | f (electrons) | Sum, real part | Imaginary part |
| --- | --- | --- | --- |
| O | 5.96 | 0.903 | −1.744 |
| F | 7.05 | 1.897 | −0.060 |
| K | 14.32 | 5.623 | −0.279 |
| Ca | 14.85 | 0.971 | −0.070 |
| Se | 27.79 | 3.784 | 0.092 |
| Pb | 71.09 | 0.967 | −0.042 |

Adding f times each sum gives |F| = 288.0 electrons. The line's strength is |F|² times the number of equivalent reflections, 2, times the Lorentz and polarisation factor (1 + cos²2θ)/(sin²θ·cos θ) = 23.1. Neutrons have the same form without the factor 1 + cos²2θ.

#### Lines

From 2θ = 3.1° to 70°, 298 distinct reflections reach 1% of the strongest for X-rays or for neutrons. These are the 150 strongest. Reflections that overlap are listed apart.

| h k l | d (Å) | 2θ (°) | Equivalents | X-ray F (electrons) | X-ray strength (strongest = 100) | Neutron F (fm) | Neutron strength (strongest = 100) |
| --- | --- | --- | --- | --- | --- | --- | --- |
| 0 0 1 | 8.3119 | 10.63 | 2 | 79.7 | 76.2 | 10.7 | 12.7 |
| 0 1 0 | 7.1718 | 12.33 | 2 | 63.6 | 36.0 | 8.8 | 6.4 |
| 1 0 0 | 7.1426 | 12.38 | 2 | 57.8 | 29.4 | 4.6 | 1.7 |
| 0 1 1 | 6.1489 | 14.39 | 2 | 59.9 | 23.3 | 4.6 | 1.3 |
| 1 0 1 | 5.9860 | 14.79 | 2 | 71.5 | 31.4 | 13.6 | 10.7 |
| 1 1 0 | 5.3472 | 16.57 | 2 | 52.9 | 13.6 | 6.6 | 2.0 |
| 1 1 1 | 5.2842 | 16.76 | 2 | 49.5 | 11.7 | 12.3 | 6.9 |
| 1 0 −1 | 4.9848 | 17.78 | 2 | 60.1 | 15.2 | 6.6 | 1.8 |
| 0 1 −1 | 4.9157 | 18.03 | 2 | 70.5 | 20.3 | 13.7 | 7.3 |
| 1 −1 0 | 4.8161 | 18.41 | 2 | 33.1 | 4.3 | 32.1 | 38.9 |
| −1 1 1 | 4.2149 | 21.06 | 2 | 46.1 | 6.3 | 6.2 | 1.1 |
| 0 0 2 | 4.1560 | 21.36 | 2 | 95.2 | 26.2 | 35.1 | 34.8 |
| 1 −1 1 | 4.1209 | 21.55 | 2 | 63.1 | 11.3 | 7.7 | 1.6 |
| 0 1 2 | 4.0031 | 22.19 | 2 | 61.3 | 10.0 | 11.3 | 3.4 |
| 1 1 −1 | 3.9815 | 22.31 | 2 | 30.0 | 2.4 | 37.7 | 37.0 |
| 1 0 2 | 3.9174 | 22.68 | 2 | 63.2 | 10.2 | 8.1 | 1.6 |
| 1 1 2 | 3.9043 | 22.76 | 2 | 39.7 | 4.0 | 46.0 | 52.9 |
| 0 2 1 | 3.5966 | 24.73 | 2 | 80.3 | 13.7 | 12.7 | 3.4 |
| 0 2 0 | 3.5859 | 24.81 | 2 | 93.2 | 18.3 | 30.2 | 19.3 |
| 2 0 0 | 3.5713 | 24.91 | 2 | 58.6 | 7.2 | 4.2 | 0.4 |
| 2 0 1 | 3.5236 | 25.26 | 2 | 115.4 | 27.1 | 43.3 | 38.4 |
| 1 2 1 | 3.4794 | 25.58 | 2 | 77.6 | 11.9 | 9.6 | 1.8 |
| 2 1 1 | 3.4425 | 25.86 | 2 | 49.0 | 4.6 | 10.5 | 2.2 |
| 1 2 0 | 3.3477 | 26.61 | 2 | 58.4 | 6.2 | 4.7 | 0.4 |
| 2 1 0 | 3.3387 | 26.68 | 2 | 54.3 | 5.3 | 4.1 | 0.3 |
| 1 0 −2 | 3.3364 | 26.70 | 2 | 60.0 | 6.5 | 6.8 | 0.8 |
| 0 1 −2 | 3.2920 | 27.06 | 2 | 58.4 | 6.0 | 8.7 | 1.3 |
| −1 1 2 | 3.1877 | 27.97 | 2 | 52.9 | 4.6 | 22.1 | 8.2 |
| 1 −1 2 | 3.1067 | 28.71 | 2 | 52.2 | 4.2 | 59.8 | 57.2 |
| 1 2 2 | 3.0872 | 28.90 | 2 | 47.1 | 3.4 | 9.2 | 1.3 |
| 2 0 −1 | 3.0829 | 28.94 | 2 | 238.5 | 86.7 | 30.8 | 15.0 |
| 1 −2 0 | 3.0786 | 28.98 | 2 | 50.5 | 3.9 | 5.9 | 0.6 |
| 0 2 2 | 3.0744 | 29.02 | 2 | 244.0 | 90.2 | 36.4 | 20.8 |
| 2 −1 0 | 3.0717 | 29.05 | 2 | 70.3 | 7.5 | 4.9 | 0.4 |
| 0 2 −1 | 3.0546 | 29.21 | 2 | 245.8 | 90.2 | 37.7 | 22.0 |
| 2 1 2 | 3.0429 | 29.33 | 2 | 71.9 | 7.7 | 3.8 | 0.2 |
| −1 2 1 | 2.9986 | 29.77 | 2 | 64.1 | 5.9 | 9.3 | 1.3 |
| 2 0 2 | 2.9930 | 29.83 | 2 | 259.1 | 95.9 | 53.2 | 42.3 |
| 2 −1 1 | 2.9413 | 30.36 | 2 | 60.3 | 5.0 | 6.8 | 0.7 |
| 1 1 −2 | 2.8851 | 30.97 | 2 | 52.8 | 3.7 | 26.5 | 9.8 |
| 2 1 −1 | 2.8400 | 31.48 | 2 | 78.4 | 7.8 | 15.0 | 3.1 |
| 1 1 3 | 2.8360 | 31.52 | 2 | 53.6 | 3.6 | 6.9 | 0.6 |
| −2 1 1 | 2.8247 | 31.65 | 2 | 51.0 | 3.3 | 4.9 | 0.3 |
| 2 2 1 | 2.8050 | 31.88 | 2 | 267.4 | 88.6 | 62.5 | 51.5 |
| 0 1 3 | 2.8027 | 31.91 | 2 | 67.4 | 5.6 | 13.0 | 2.2 |
| 1 −2 1 | 2.7869 | 32.09 | 2 | 71.9 | 6.3 | 8.1 | 0.9 |
| 0 0 3 | 2.7706 | 32.28 | 2 | 288.0 | 100.0 | 81.2 | 84.8 |
| 2 2 0 | 2.6736 | 33.49 | 2 | 67.6 | 5.1 | 4.2 | 0.2 |
| 2 2 2 | 2.6421 | 33.90 | 2 | 78.5 | 6.7 | 34.8 | 14.2 |
| −1 2 2 | 2.6183 | 34.22 | 2 | 66.0 | 4.6 | 5.7 | 0.4 |
| 2 0 −2 | 2.4924 | 36.00 | 2 | 105.3 | 10.5 | 38.0 | 15.1 |
| 0 2 3 | 2.4751 | 36.27 | 2 | 63.6 | 3.8 | 1.7 | 0.0 |
| 0 2 −2 | 2.4579 | 36.53 | 2 | 77.9 | 5.6 | 15.7 | 2.5 |
| 1 3 1 | 2.4378 | 36.84 | 2 | 55.8 | 2.8 | 39.8 | 16.0 |
| 1 0 −3 | 2.4370 | 36.85 | 2 | 67.1 | 4.1 | 21.2 | 4.5 |
| −1 1 3 | 2.4290 | 36.98 | 2 | 52.8 | 2.5 | 38.2 | 14.6 |
| 2 0 3 | 2.4136 | 37.22 | 2 | 44.4 | 1.7 | 18.0 | 3.2 |
| 3 1 1 | 2.4102 | 37.28 | 2 | 58.9 | 3.1 | 45.8 | 20.7 |
| 2 −2 0 | 2.4080 | 37.31 | 2 | 285.9 | 71.8 | 100.8 | 100.0 |
| 2 2 −1 | 2.3464 | 38.33 | 2 | 47.0 | 1.8 | 39.5 | 14.7 |
| 1 3 0 | 2.3417 | 38.41 | 2 | 64.4 | 3.4 | 34.9 | 11.3 |
| 1 3 2 | 2.3368 | 38.49 | 2 | 68.3 | 3.8 | 50.6 | 23.8 |
| −2 2 1 | 2.3292 | 38.62 | 2 | 27.6 | 0.6 | 45.2 | 18.9 |
| 2 2 3 | 2.3042 | 39.06 | 2 | 63.1 | 3.2 | 20.5 | 3.8 |
| 1 2 −2 | 2.2982 | 39.17 | 2 | 73.1 | 4.2 | 10.6 | 1.0 |
| 2 −2 1 | 2.2970 | 39.19 | 2 | 68.3 | 3.7 | 28.6 | 7.4 |
| 3 1 2 | 2.2966 | 39.20 | 2 | 65.9 | 3.4 | 17.3 | 2.7 |
| 3 0 2 | 2.2513 | 40.02 | 2 | 61.0 | 2.8 | 24.5 | 5.2 |
| −1 3 1 | 2.2085 | 40.83 | 2 | 56.4 | 2.3 | 21.6 | 3.9 |
| 1 1 −3 | 2.2025 | 40.94 | 2 | 68.1 | 3.3 | 28.4 | 6.7 |
| 1 −3 0 | 2.1991 | 41.01 | 2 | 54.7 | 2.1 | 29.5 | 7.2 |
| 2 3 1 | 2.1890 | 41.21 | 2 | 76.9 | 4.2 | 22.2 | 4.1 |
| 3 −1 1 | 2.1744 | 41.50 | 2 | 46.4 | 1.5 | 19.6 | 3.1 |
| 1 1 4 | 2.1718 | 41.55 | 2 | 56.1 | 2.2 | 24.4 | 4.8 |
| 2 −1 3 | 2.1241 | 42.53 | 2 | 70.6 | 3.3 | 16.0 | 2.0 |
| 3 1 −1 | 2.1124 | 42.77 | 2 | 53.2 | 1.8 | 46.4 | 16.6 |
| −2 2 2 | 2.1075 | 42.88 | 2 | 63.2 | 2.6 | 36.0 | 9.9 |
| 3 2 0 | 2.0862 | 43.34 | 2 | 75.5 | 3.6 | 19.5 | 2.9 |
| 1 2 4 | 2.0567 | 43.99 | 2 | 59.7 | 2.2 | 22.1 | 3.6 |
| 3 −1 2 | 2.0249 | 44.72 | 2 | 40.2 | 0.9 | 23.5 | 3.9 |
| 2 2 −2 | 1.9907 | 45.53 | 2 | 248.8 | 34.9 | 86.6 | 51.8 |
| 2 0 4 | 1.9587 | 46.32 | 2 | 82.4 | 3.7 | 32.3 | 7.0 |
| 2 2 4 | 1.9522 | 46.48 | 2 | 251.9 | 34.1 | 93.9 | 58.8 |
| −1 3 3 | 1.8622 | 48.87 | 2 | 46.7 | 1.0 | 35.1 | 7.5 |
| 3 3 2 | 1.8542 | 49.09 | 2 | 54.2 | 1.4 | 23.4 | 3.3 |
| −2 2 3 | 1.8414 | 49.46 | 2 | 209.4 | 20.5 | 51.2 | 15.7 |
| 0 4 1 | 1.8390 | 49.53 | 2 | 206.7 | 19.9 | 49.3 | 14.6 |
| 4 1 1 | 1.8284 | 49.83 | 2 | 91.8 | 3.9 | 22.2 | 2.9 |
| 4 0 1 | 1.8154 | 50.21 | 2 | 188.9 | 16.1 | 35.3 | 7.3 |
| 2 −2 3 | 1.7946 | 50.84 | 2 | 211.6 | 19.6 | 60.5 | 21.0 |
| 3 3 0 | 1.7824 | 51.21 | 2 | 11.4 | 0.1 | 33.7 | 6.4 |
| 1 1 −4 | 1.7647 | 51.76 | 2 | 30.2 | 0.4 | 53.5 | 15.9 |
| 3 3 3 | 1.7614 | 51.87 | 2 | 22.4 | 0.2 | 47.3 | 12.4 |
| 2 4 1 | 1.7429 | 52.46 | 2 | 66.8 | 1.8 | 28.8 | 4.5 |
| 2 2 −3 | 1.6856 | 54.39 | 2 | 92.3 | 3.2 | 47.7 | 11.7 |
| 2 1 5 | 1.6842 | 54.44 | 2 | 80.6 | 2.4 | 31.4 | 5.0 |
| 4 0 −1 | 1.6837 | 54.45 | 2 | 47.4 | 0.8 | 24.9 | 3.2 |
| 0 4 −1 | 1.6774 | 54.67 | 2 | 25.3 | 0.2 | 47.2 | 11.4 |
| 2 3 −2 | 1.6752 | 54.75 | 2 | 66.0 | 1.6 | 26.9 | 3.7 |
| 2 4 0 | 1.6738 | 54.80 | 2 | 179.9 | 12.0 | 34.8 | 6.1 |
| 4 2 0 | 1.6694 | 54.96 | 2 | 175.9 | 11.4 | 32.5 | 5.3 |
| 2 0 −4 | 1.6682 | 55.00 | 2 | 192.5 | 13.6 | 49.3 | 12.2 |
| 2 4 3 | 1.6653 | 55.10 | 2 | 191.1 | 13.3 | 50.4 | 12.8 |
| 0 2 5 | 1.6553 | 55.47 | 2 | 169.8 | 10.4 | 18.1 | 1.6 |
| 2 2 5 | 1.6543 | 55.50 | 2 | 73.8 | 2.0 | 30.8 | 4.7 |
| 0 2 −4 | 1.6460 | 55.81 | 2 | 204.2 | 14.8 | 68.7 | 23.3 |
| 4 0 3 | 1.6443 | 55.87 | 2 | 39.5 | 0.6 | 34.9 | 6.0 |
| 4 2 3 | 1.6434 | 55.90 | 2 | 187.2 | 12.4 | 50.9 | 12.8 |
| 2 0 5 | 1.6253 | 56.58 | 2 | 178.2 | 10.9 | 34.3 | 5.7 |
| −4 1 1 | 1.6200 | 56.78 | 2 | 90.9 | 2.8 | 30.0 | 4.3 |
| 3 3 4 | 1.6164 | 56.92 | 2 | 59.8 | 1.2 | 34.2 | 5.6 |
| 1 −3 3 | 1.6101 | 57.17 | 2 | 67.4 | 1.5 | 44.8 | 9.5 |
| 3 −3 0 | 1.6054 | 57.35 | 2 | 59.7 | 1.2 | 51.6 | 12.6 |
| 3 1 −3 | 1.5975 | 57.66 | 2 | 42.9 | 0.6 | 34.3 | 5.5 |
| 3 −1 4 | 1.5901 | 57.95 | 2 | 52.6 | 0.9 | 27.4 | 3.5 |
| 1 3 −3 | 1.5844 | 58.18 | 2 | 63.6 | 1.3 | 27.8 | 3.6 |
| 3 −3 1 | 1.5687 | 58.82 | 2 | 74.1 | 1.7 | 45.9 | 9.6 |
| 1 0 −5 | 1.5574 | 59.29 | 2 | 67.7 | 1.4 | 29.9 | 4.0 |
| 4 2 −1 | 1.5562 | 59.34 | 2 | 80.3 | 2.0 | 26.6 | 3.2 |
| 2 4 4 | 1.5436 | 59.87 | 2 | 70.0 | 1.5 | 31.7 | 4.4 |
| 4 0 −2 | 1.5414 | 59.96 | 2 | 202.6 | 12.4 | 83.2 | 30.5 |
| 2 −4 0 | 1.5393 | 60.06 | 2 | 72.9 | 1.6 | 30.9 | 4.2 |
| 0 4 4 | 1.5372 | 60.15 | 2 | 209.3 | 13.1 | 88.1 | 34.1 |
| 4 −2 1 | 1.5273 | 60.58 | 2 | 82.5 | 2.0 | 39.5 | 6.8 |
| 0 4 −2 | 1.5273 | 60.58 | 2 | 170.9 | 8.6 | 33.1 | 4.8 |
| 4 3 3 | 1.5271 | 60.59 | 2 | 97.0 | 2.8 | 40.0 | 6.9 |
| −2 4 2 | 1.4993 | 61.83 | 2 | 178.5 | 9.0 | 55.1 | 12.8 |
| 4 0 4 | 1.4965 | 61.96 | 2 | 172.9 | 8.4 | 46.4 | 9.0 |
| −4 2 1 | 1.4938 | 62.09 | 2 | 178.6 | 8.9 | 60.7 | 15.4 |
| 3 −3 2 | 1.4846 | 62.51 | 2 | 5.1 | 0.0 | 36.9 | 5.7 |
| 2 −4 1 | 1.4841 | 62.54 | 2 | 178.3 | 8.7 | 58.9 | 14.4 |
| 4 −2 2 | 1.4706 | 63.17 | 2 | 183.8 | 9.1 | 74.0 | 22.4 |
| 5 1 2 | 1.4580 | 63.78 | 2 | 50.3 | 0.7 | 39.3 | 6.2 |
| 1 1 6 | 1.4521 | 64.07 | 2 | 60.8 | 1.0 | 32.4 | 4.2 |
| −3 1 4 | 1.4377 | 64.79 | 2 | 42.3 | 0.5 | 51.2 | 10.3 |
| 1 5 3 | 1.4358 | 64.89 | 2 | 30.3 | 0.2 | 43.6 | 7.5 |
| 2 4 −2 | 1.4153 | 65.95 | 2 | 56.4 | 0.8 | 38.7 | 5.8 |
| −4 2 2 | 1.4123 | 66.10 | 2 | 92.0 | 2.1 | 53.3 | 10.9 |
| 2 4 5 | 1.4034 | 66.58 | 2 | 69.7 | 1.2 | 28.8 | 3.1 |
| 4 4 2 | 1.4025 | 66.63 | 2 | 190.3 | 8.7 | 89.5 | 30.3 |
| 0 2 6 | 1.4013 | 66.69 | 2 | 75.3 | 1.4 | 29.9 | 3.4 |
| 1 −2 5 | 1.3986 | 66.84 | 2 | 66.1 | 1.0 | 30.9 | 3.6 |
| 2 −4 2 | 1.3935 | 67.12 | 2 | 59.7 | 0.8 | 36.7 | 5.0 |
| 4 4 1 | 1.3874 | 67.45 | 2 | 82.5 | 1.6 | 42.1 | 6.6 |
| 0 0 6 | 1.3853 | 67.57 | 2 | 183.2 | 7.8 | 69.6 | 18.0 |
| −1 5 2 | 1.3847 | 67.60 | 2 | 32.3 | 0.2 | 63.2 | 14.8 |
| 4 2 5 | 1.3832 | 67.68 | 2 | 76.7 | 1.4 | 40.9 | 6.2 |
| 5 −1 0 | 1.3738 | 68.21 | 2 | 7.3 | 0.0 | 40.0 | 5.9 |
| 3 −3 3 | 1.3736 | 68.22 | 2 | 43.4 | 0.4 | 37.2 | 5.1 |
| 1 4 −3 | 1.3450 | 69.88 | 2 | 83.6 | 1.5 | 34.4 | 4.2 |

### Ordering F3-9

DFT's static cell, in P-1, has a = 9.543, b = 9.655 and c = 11.194 Å, with α = 103.7°, β = 92.1° and γ = 117.7°. The thermal strain comes from the learned potential's phonons in twelve strained cells. To first order it is the elastic compliance times Σ E·γ/V, where E is a mode's energy with its zero-point part, γ its Grüneisen tensor and V the volume. At 300 K that gives 0.58%, 1.53% and 1.23% along a, b and c. The cell then has a = 9.599, b = 9.803 and c = 11.331 Å, with α = 104.5°, β = 91.5° and γ = 117.8°, which is 3.0% larger in volume. The fractional coordinates are left as DFT's.

#### Thermal motion

An atom of mass m has U = Σ E·e·e*/(m·ω²), averaged over the mesh's wave vectors and summed over the branches, where E is a mode's energy with its zero-point part and e the atom's part of its eigenvector. These come from the learned potential's harmonic phonons, on a mesh of 8×8×6. A finite mesh misses a little of the longest waves' motion. At 300 K the distinct sites have the following, in Å², with B = 8π²U for the mean.

| Element and Wyckoff letter | x | y | z | Least U | Middle | Greatest | Mean U | B |
| --- | --- | --- | --- | --- | --- | --- | --- | --- |
| O i | 0.5796 | 0.6623 | 0.4536 | 0.0092 | 0.0302 | 0.0493 | 0.0296 | 2.34 |
| O i | 0.6140 | 0.7530 | 0.6997 | 0.0109 | 0.0220 | 0.0287 | 0.0205 | 1.62 |
| O i | 0.3592 | 0.8617 | 0.0880 | 0.0118 | 0.0248 | 0.0280 | 0.0216 | 1.70 |
| O i | 0.9006 | 0.2539 | 0.3074 | 0.0110 | 0.0260 | 0.0727 | 0.0366 | 2.89 |
| O i | 0.9410 | 0.2812 | 0.5506 | 0.0117 | 0.0243 | 0.0378 | 0.0246 | 1.94 |
| O i | 0.5859 | 0.6799 | 0.9463 | 0.0098 | 0.0307 | 0.0437 | 0.0281 | 2.22 |
| O i | 0.5866 | 0.7278 | 0.1890 | 0.0100 | 0.0224 | 0.0285 | 0.0203 | 1.60 |
| O i | 0.8612 | 0.8575 | 0.1054 | 0.0121 | 0.0254 | 0.0324 | 0.0233 | 1.84 |
| O i | 0.8646 | 0.1796 | 0.7723 | 0.0101 | 0.0170 | 0.0435 | 0.0235 | 1.86 |
| O i | 0.6484 | 0.1523 | 0.4201 | 0.0135 | 0.0250 | 0.0307 | 0.0231 | 1.82 |
| O i | 0.9454 | 0.3192 | 0.0180 | 0.0120 | 0.0304 | 0.1191 | 0.0538 | 4.25 |
| O i | 0.8654 | 0.8785 | 0.5880 | 0.0125 | 0.0178 | 0.0372 | 0.0225 | 1.78 |
| F i | 0.2612 | 0.4935 | 0.7550 | 0.0101 | 0.0215 | 0.0303 | 0.0206 | 1.63 |
| F i | 0.2700 | 0.5027 | 0.2538 | 0.0097 | 0.0181 | 0.0248 | 0.0175 | 1.38 |
| K i | 0.2641 | 0.5136 | 0.0069 | 0.0161 | 0.0251 | 0.0286 | 0.0233 | 1.84 |
| K i | 0.6004 | 0.1768 | 0.1700 | 0.0164 | 0.0199 | 0.0233 | 0.0199 | 1.57 |
| K i | 0.9066 | 0.8187 | 0.8399 | 0.0142 | 0.0189 | 0.0211 | 0.0181 | 1.43 |
| K i | 0.9908 | 0.4895 | 0.7661 | 0.0109 | 0.0131 | 0.0329 | 0.0190 | 1.50 |
| K i | 0.7679 | 0.5069 | 0.5060 | 0.0193 | 0.0312 | 0.0366 | 0.0290 | 2.29 |
| K i | 0.4076 | 0.8321 | 0.3354 | 0.0156 | 0.0192 | 0.0209 | 0.0186 | 1.47 |
| Ca i | 0.5005 | 0.5038 | 0.7464 | 0.0083 | 0.0097 | 0.0131 | 0.0103 | 0.82 |
| Se i | 0.6662 | 0.8313 | 0.5780 | 0.0100 | 0.0101 | 0.0138 | 0.0113 | 0.89 |
| Se i | 0.8191 | 0.1398 | 0.9130 | 0.0104 | 0.0136 | 0.0200 | 0.0147 | 1.16 |
| Se i | 0.6707 | 0.8296 | 0.0842 | 0.0095 | 0.0102 | 0.0123 | 0.0107 | 0.84 |
| Se i | 0.8234 | 0.1478 | 0.4103 | 0.0107 | 0.0119 | 0.0144 | 0.0123 | 0.97 |
| Pb i | 0.0695 | 0.1653 | 0.6697 | 0.0111 | 0.0117 | 0.0151 | 0.0127 | 1.00 |

| T (K) | Mean U of O | Mean U of F | Mean U of K | Mean U of Ca | Mean U of Se | Mean U of Pb |
| --- | --- | --- | --- | --- | --- | --- |
| 0 | 0.0055 | 0.0051 | 0.0040 | 0.0023 | 0.0018 | 0.0014 |
| 100 | 0.0107 | 0.0080 | 0.0080 | 0.0042 | 0.0045 | 0.0044 |
| 200 | 0.0188 | 0.0133 | 0.0145 | 0.0072 | 0.0083 | 0.0085 |
| 300 | 0.0273 | 0.0191 | 0.0213 | 0.0103 | 0.0122 | 0.0127 |
| 400 | 0.0359 | 0.0250 | 0.0282 | 0.0136 | 0.0162 | 0.0168 |
| 600 | 0.0534 | 0.0371 | 0.0421 | 0.0202 | 0.0242 | 0.0252 |
| 900 | 0.0798 | 0.0554 | 0.0630 | 0.0302 | 0.0363 | 0.0378 |

#### The strongest X-ray line, worked through

For 2 −3 2, d = 2.9762 Å, so 2θ = 30.00° and sin θ/λ = 0.1680 per Å. Each element's sum is over its atoms in the calculated cell of 52, and holds their phases and thermal factors.

| Element | f (electrons) | Sum, real part | Imaginary part |
| --- | --- | --- | --- |
| O | 6.17 | −0.646 | 0.007 |
| F | 7.26 | −3.665 | −0.089 |
| K | 14.70 | 11.226 | 0.277 |
| Ca | 15.20 | 1.933 | 0.049 |
| Se | 28.35 | 7.666 | 0.195 |
| Pb | 72.13 | 1.924 | 0.045 |

Adding f times each sum gives |F| = 520.0 electrons. The line's strength is |F|² times the number of equivalent reflections, 2, times the Lorentz and polarisation factor (1 + cos²2θ)/(sin²θ·cos θ) = 27.0. Neutrons have the same form without the factor 1 + cos²2θ.

#### Lines

From 2θ = 3.1° to 70°, 313 distinct reflections reach 1% of the strongest for X-rays or for neutrons. These are the 150 strongest. Reflections that overlap are listed apart.

| h k l | d (Å) | 2θ (°) | Equivalents | X-ray F (electrons) | X-ray strength (strongest = 100) | Neutron F (fm) | Neutron strength (strongest = 100) |
| --- | --- | --- | --- | --- | --- | --- | --- |
| 0 0 1 | 10.8185 | 8.17 | 2 | 60.7 | 19.7 | 7.4 | 2.5 |
| 1 0 0 | 8.3698 | 10.56 | 2 | 105.3 | 35.4 | 6.0 | 1.0 |
| 0 1 0 | 8.2803 | 10.68 | 2 | 115.7 | 41.8 | 15.7 | 6.8 |
| 1 −1 0 | 8.2345 | 10.74 | 2 | 124.4 | 47.7 | 23.8 | 15.5 |
| 0 1 −1 | 7.7816 | 11.36 | 2 | 134.5 | 49.7 | 17.3 | 7.3 |
| 1 0 −1 | 7.2282 | 12.24 | 2 | 94.5 | 21.1 | 7.2 | 1.1 |
| 1 −1 1 | 7.0090 | 12.62 | 2 | 113.9 | 28.9 | 15.4 | 4.7 |
| 0 1 1 | 5.7983 | 15.27 | 2 | 59.6 | 5.4 | 5.8 | 0.5 |
| 0 1 −2 | 5.3051 | 16.70 | 2 | 9.2 | 0.1 | 26.7 | 8.1 |
| 1 1 −1 | 4.9253 | 18.00 | 2 | 116.7 | 14.7 | 13.8 | 1.9 |
| 1 −2 1 | 4.8010 | 18.47 | 2 | 103.9 | 11.0 | 12.6 | 1.5 |
| 2 −1 0 | 4.7968 | 18.48 | 2 | 40.0 | 1.6 | 60.3 | 34.0 |
| 2 −1 1 | 4.3541 | 20.38 | 2 | 79.8 | 5.3 | 10.2 | 0.8 |
| 0 2 −1 | 4.3171 | 20.56 | 2 | 67.4 | 3.7 | 8.9 | 0.6 |
| −1 1 2 | 4.2719 | 20.78 | 2 | 104.9 | 8.8 | 15.7 | 1.8 |
| 1 0 2 | 4.2330 | 20.97 | 2 | 104.6 | 8.6 | 6.9 | 0.3 |
| 1 1 −2 | 4.2048 | 21.11 | 2 | 95.3 | 7.0 | 4.2 | 0.1 |
| 2 0 −1 | 4.1421 | 21.44 | 2 | 118.6 | 10.6 | 13.0 | 1.2 |
| 0 2 0 | 4.1401 | 21.45 | 2 | 155.7 | 18.2 | 70.4 | 34.6 |
| 1 −2 2 | 4.1008 | 21.65 | 2 | 97.4 | 7.0 | 9.5 | 0.6 |
| 2 −2 1 | 4.0270 | 22.06 | 2 | 112.4 | 8.9 | 10.1 | 0.7 |
| 1 1 1 | 4.0223 | 22.08 | 2 | 95.0 | 6.4 | 0.6 | 0.0 |
| 0 1 2 | 4.0164 | 22.11 | 2 | 59.5 | 2.5 | 73.9 | 36.0 |
| −1 2 1 | 4.0004 | 22.20 | 2 | 129.9 | 11.8 | 24.5 | 3.9 |
| 0 2 −2 | 3.8908 | 22.84 | 2 | 82.9 | 4.5 | 95.3 | 56.2 |
| 0 1 −3 | 3.7362 | 23.80 | 2 | 70.4 | 3.0 | 2.3 | 0.0 |
| −2 2 1 | 3.6909 | 24.09 | 2 | 84.7 | 4.2 | 12.1 | 0.8 |
| −2 1 2 | 3.6238 | 24.55 | 2 | 181.0 | 18.5 | 62.2 | 20.9 |
| 2 0 −2 | 3.6141 | 24.61 | 2 | 93.0 | 4.9 | 19.0 | 1.9 |
| 0 0 3 | 3.6062 | 24.67 | 2 | 107.1 | 6.4 | 10.1 | 0.5 |
| 2 −1 2 | 3.5551 | 25.03 | 2 | 76.1 | 3.1 | 2.6 | 0.0 |
| 0 2 1 | 3.5330 | 25.19 | 2 | 129.7 | 9.0 | 20.7 | 2.2 |
| 1 0 −3 | 3.5326 | 25.19 | 2 | 114.2 | 7.0 | 17.1 | 1.5 |
| 2 −2 2 | 3.5045 | 25.40 | 2 | 196.7 | 20.4 | 82.6 | 34.5 |
| 1 −1 3 | 3.4745 | 25.62 | 2 | 102.5 | 5.4 | 1.4 | 0.0 |
| 2 1 −1 | 3.2534 | 27.39 | 2 | 100.6 | 4.5 | 12.9 | 0.7 |
| 1 1 2 | 3.1987 | 27.87 | 2 | 145.9 | 9.2 | 27.6 | 3.2 |
| 2 1 0 | 3.1637 | 28.18 | 2 | 21.1 | 0.2 | 40.5 | 6.8 |
| 3 −1 0 | 3.1509 | 28.30 | 2 | 116.2 | 5.7 | 9.2 | 0.3 |
| 1 2 −2 | 3.1435 | 28.37 | 2 | 132.7 | 7.3 | 15.5 | 1.0 |
| 1 0 3 | 3.1279 | 28.51 | 2 | 95.5 | 3.8 | 19.0 | 1.5 |
| 1 −3 0 | 3.1128 | 28.65 | 2 | 149.8 | 9.2 | 27.2 | 3.0 |
| 2 −3 0 | 3.1055 | 28.72 | 2 | 88.8 | 3.2 | 118.9 | 56.4 |
| −3 1 1 | 3.0884 | 28.89 | 2 | 94.9 | 3.6 | 14.3 | 0.8 |
| −2 2 2 | 3.0874 | 28.90 | 2 | 498.1 | 99.4 | 77.8 | 23.9 |
| 2 0 2 | 3.0716 | 29.05 | 2 | 478.2 | 90.6 | 60.6 | 14.4 |
| 2 1 −2 | 3.0695 | 29.07 | 2 | 482.1 | 92.0 | 67.8 | 17.9 |
| 3 −2 1 | 3.0360 | 29.40 | 2 | 88.7 | 3.0 | 0.0 | 0.0 |
| 2 −3 2 | 2.9762 | 30.00 | 2 | 520.0 | 100.0 | 105.0 | 40.6 |
| −2 1 3 | 2.9095 | 30.70 | 2 | 107.8 | 4.1 | 4.1 | 0.1 |
| 0 2 2 | 2.8991 | 30.82 | 2 | 55.6 | 1.1 | 50.9 | 9.1 |
| 2 1 1 | 2.8580 | 31.27 | 2 | 97.7 | 3.2 | 3.3 | 0.0 |
| 2 −1 3 | 2.8561 | 31.29 | 2 | 111.0 | 4.2 | 2.2 | 0.0 |
| −2 3 1 | 2.8315 | 31.57 | 2 | 97.5 | 3.2 | 1.6 | 0.0 |
| 0 1 −4 | 2.8303 | 31.59 | 2 | 544.9 | 98.3 | 126.0 | 53.0 |
| 1 2 1 | 2.8139 | 31.77 | 2 | 96.1 | 3.0 | 19.0 | 1.2 |
| 0 3 0 | 2.7601 | 32.41 | 2 | 562.0 | 98.9 | 153.8 | 75.3 |
| −3 2 2 | 2.6659 | 33.59 | 2 | 149.3 | 6.5 | 29.7 | 2.6 |
| 0 2 −4 | 2.6525 | 33.76 | 2 | 172.1 | 8.5 | 75.9 | 17.0 |
| 3 −3 2 | 2.5881 | 34.63 | 2 | 145.2 | 5.7 | 29.5 | 2.4 |
| 2 1 2 | 2.4843 | 36.13 | 2 | 184.5 | 8.4 | 72.4 | 13.6 |
| −3 1 3 | 2.4667 | 36.39 | 2 | 111.5 | 3.0 | 9.9 | 0.3 |
| 2 0 −4 | 2.4665 | 36.40 | 2 | 98.5 | 2.4 | 73.6 | 13.9 |
| 2 2 −2 | 2.4627 | 36.46 | 2 | 117.0 | 3.3 | 3.7 | 0.0 |
| 2 2 0 | 2.4120 | 37.25 | 2 | 107.7 | 2.7 | 81.3 | 16.3 |
| 2 −2 4 | 2.4098 | 37.28 | 2 | 116.2 | 3.1 | 92.8 | 21.2 |
| 2 −4 2 | 2.4005 | 37.43 | 2 | 52.1 | 0.6 | 41.2 | 4.1 |
| 4 −2 0 | 2.3984 | 37.47 | 2 | 577.2 | 76.0 | 202.7 | 100.0 |
| −2 1 4 | 2.3756 | 37.84 | 2 | 43.5 | 0.4 | 60.2 | 8.7 |
| 0 1 4 | 2.3719 | 37.90 | 2 | 9.5 | 0.0 | 70.2 | 11.7 |
| 2 1 −4 | 2.3523 | 38.23 | 2 | 95.5 | 2.0 | 103.3 | 25.0 |
| 4 −1 0 | 2.3154 | 38.86 | 2 | 36.2 | 0.3 | 82.6 | 15.6 |
| 0 3 −4 | 2.3027 | 39.09 | 2 | 27.5 | 0.2 | 36.4 | 3.0 |
| 4 −3 0 | 2.2922 | 39.27 | 2 | 104.1 | 2.2 | 54.4 | 6.6 |
| 1 −4 0 | 2.2870 | 39.37 | 2 | 122.8 | 3.1 | 10.1 | 0.2 |
| 2 −4 3 | 2.2521 | 40.00 | 2 | 124.2 | 3.0 | 25.7 | 1.4 |
| −4 1 2 | 2.2113 | 40.77 | 2 | 34.4 | 0.2 | 40.2 | 3.4 |
| −4 2 2 | 2.2084 | 40.83 | 2 | 90.2 | 1.5 | 61.9 | 8.0 |
| 0 3 2 | 2.2079 | 40.84 | 2 | 106.6 | 2.1 | 57.5 | 6.9 |
| 0 2 −5 | 2.2044 | 40.91 | 2 | 124.2 | 2.9 | 23.1 | 1.1 |
| 0 4 −2 | 2.1586 | 41.81 | 2 | 81.7 | 1.2 | 38.1 | 2.9 |
| 2 0 4 | 2.1165 | 42.69 | 2 | 97.8 | 1.6 | 88.7 | 15.2 |
| 2 2 −4 | 2.1024 | 42.99 | 2 | 45.9 | 0.4 | 40.7 | 3.2 |
| 4 0 0 | 2.0925 | 43.20 | 2 | 96.6 | 1.6 | 71.3 | 9.6 |
| 4 −1 2 | 2.0545 | 44.04 | 2 | 27.6 | 0.1 | 41.9 | 3.2 |
| 0 2 4 | 2.0082 | 45.11 | 2 | 508.8 | 39.0 | 177.6 | 55.2 |
| −2 4 2 | 2.0002 | 45.30 | 2 | 113.6 | 1.9 | 40.8 | 2.9 |
| 2 −5 2 | 1.9487 | 46.57 | 2 | 127.1 | 2.3 | 66.2 | 7.3 |
| 0 4 −4 | 1.9454 | 46.65 | 2 | 509.6 | 36.3 | 199.9 | 66.0 |
| 5 −3 0 | 1.9019 | 47.78 | 2 | 92.8 | 1.1 | 47.0 | 3.5 |
| −4 1 4 | 1.8543 | 49.09 | 2 | 421.2 | 22.1 | 101.8 | 15.7 |
| 4 1 −2 | 1.8539 | 49.10 | 2 | 64.1 | 0.5 | 72.5 | 8.0 |
| 4 1 0 | 1.8275 | 49.86 | 2 | 411.3 | 20.3 | 101.9 | 15.3 |
| 4 −3 4 | 1.8063 | 50.49 | 2 | 389.7 | 17.7 | 64.2 | 6.0 |
| 0 0 6 | 1.8031 | 50.58 | 2 | 40.3 | 0.2 | 72.3 | 7.5 |
| 4 −5 0 | 1.7938 | 50.86 | 2 | 422.8 | 20.5 | 116.6 | 19.4 |
| 0 3 −6 | 1.7684 | 51.65 | 2 | 59.7 | 0.4 | 101.6 | 14.4 |
| 0 4 2 | 1.7665 | 51.71 | 2 | 54.8 | 0.3 | 102.4 | 14.6 |
| 2 0 −6 | 1.7663 | 51.71 | 2 | 158.8 | 2.8 | 71.8 | 7.2 |
| −2 1 6 | 1.6986 | 53.94 | 2 | 382.2 | 14.7 | 80.2 | 8.4 |
| 0 3 4 | 1.6967 | 54.00 | 2 | 151.0 | 2.3 | 89.1 | 10.3 |
| −4 3 4 | 1.6963 | 54.02 | 2 | 37.4 | 0.1 | 77.8 | 7.8 |
| 2 −1 6 | 1.6772 | 54.68 | 2 | 373.1 | 13.6 | 69.1 | 6.1 |
| 2 2 −6 | 1.6761 | 54.72 | 2 | 389.6 | 14.8 | 104.1 | 13.7 |
| 2 3 2 | 1.6629 | 55.19 | 2 | 379.7 | 13.7 | 99.9 | 12.5 |
| 0 5 0 | 1.6561 | 55.44 | 2 | 10.2 | 0.0 | 49.4 | 3.0 |
| −2 5 2 | 1.6525 | 55.57 | 2 | 399.9 | 15.0 | 127.6 | 20.1 |
| 0 5 −4 | 1.6461 | 55.80 | 2 | 138.0 | 1.8 | 55.6 | 3.8 |
| 2 4 −2 | 1.6442 | 55.87 | 2 | 309.9 | 8.9 | 13.1 | 0.2 |
| 2 −4 6 | 1.6428 | 55.93 | 2 | 387.4 | 13.9 | 102.2 | 12.8 |
| 4 −5 4 | 1.6351 | 56.21 | 2 | 30.5 | 0.1 | 75.7 | 7.0 |
| −4 5 2 | 1.6186 | 56.83 | 2 | 114.7 | 1.2 | 81.1 | 7.9 |
| 0 4 −6 | 1.6176 | 56.88 | 2 | 66.9 | 0.4 | 77.2 | 7.1 |
| 2 −6 2 | 1.6173 | 56.89 | 2 | 342.2 | 10.4 | 58.2 | 4.0 |
| −2 4 4 | 1.5999 | 57.56 | 2 | 60.5 | 0.3 | 50.4 | 3.0 |
| 2 2 4 | 1.5993 | 57.58 | 2 | 51.7 | 0.2 | 65.1 | 5.0 |
| 6 −3 0 | 1.5989 | 57.60 | 2 | 62.7 | 0.3 | 90.2 | 9.5 |
| 1 4 2 | 1.5840 | 58.19 | 2 | 168.2 | 2.4 | 63.7 | 4.7 |
| −1 5 2 | 1.5786 | 58.42 | 2 | 22.1 | 0.0 | 53.7 | 3.3 |
| 6 −4 0 | 1.5645 | 58.99 | 2 | 75.4 | 0.5 | 75.3 | 6.4 |
| 2 3 −6 | 1.5478 | 59.69 | 2 | 167.8 | 2.2 | 79.8 | 7.1 |
| −4 4 4 | 1.5437 | 59.87 | 2 | 360.0 | 10.3 | 80.6 | 7.2 |
| −6 3 2 | 1.5415 | 59.96 | 2 | 150.2 | 1.8 | 58.1 | 3.7 |
| 4 0 4 | 1.5358 | 60.21 | 2 | 418.2 | 13.7 | 173.5 | 32.9 |
| 4 2 −4 | 1.5347 | 60.25 | 2 | 408.8 | 13.1 | 175.6 | 33.7 |
| 2 −5 6 | 1.5181 | 60.98 | 2 | 126.7 | 1.2 | 55.8 | 3.3 |
| 6 −4 2 | 1.5180 | 60.99 | 2 | 164.8 | 2.1 | 89.3 | 8.5 |
| −6 1 2 | 1.4956 | 62.00 | 2 | 348.6 | 8.9 | 99.9 | 10.4 |
| −6 4 2 | 1.4882 | 62.34 | 2 | 368.6 | 9.9 | 125.5 | 16.3 |
| 4 −6 4 | 1.4881 | 62.35 | 2 | 361.9 | 9.5 | 104.4 | 11.3 |
| 6 −2 2 | 1.4829 | 62.59 | 2 | 370.6 | 9.9 | 130.7 | 17.6 |
| 6 −5 0 | 1.4822 | 62.62 | 2 | 5.0 | 0.0 | 74.4 | 5.7 |
| 6 −5 2 | 1.4628 | 63.55 | 2 | 380.1 | 10.0 | 149.9 | 22.7 |
| 4 −4 6 | 1.4539 | 63.99 | 2 | 71.7 | 0.4 | 77.2 | 6.0 |
| 4 1 −6 | 1.4448 | 64.44 | 2 | 52.2 | 0.2 | 85.2 | 7.2 |
| 0 6 −2 | 1.4436 | 64.50 | 2 | 55.7 | 0.2 | 61.5 | 3.7 |
| −2 3 6 | 1.4341 | 64.98 | 2 | 125.3 | 1.0 | 75.6 | 5.6 |
| 4 2 2 | 1.4290 | 65.24 | 2 | 56.3 | 0.2 | 103.5 | 10.4 |
| −3 6 2 | 1.4271 | 65.33 | 2 | 141.4 | 1.3 | 73.4 | 5.2 |
| 0 2 −8 | 1.4152 | 65.96 | 2 | 409.5 | 10.8 | 191.5 | 35.1 |
| 6 0 −2 | 1.4087 | 66.30 | 2 | 159.1 | 1.6 | 60.5 | 3.5 |
| 0 1 −8 | 1.4024 | 66.64 | 2 | 110.9 | 0.8 | 72.5 | 5.0 |
| 6 −1 2 | 1.4018 | 66.67 | 2 | 183.9 | 2.1 | 110.4 | 11.5 |
| −6 5 2 | 1.3984 | 66.85 | 2 | 81.3 | 0.4 | 64.2 | 3.9 |
| 2 5 −2 | 1.3919 | 67.20 | 2 | 143.6 | 1.3 | 58.6 | 3.2 |
| −6 1 4 | 1.3885 | 67.39 | 2 | 60.3 | 0.2 | 121.0 | 13.6 |
| 0 6 0 | 1.3800 | 67.86 | 2 | 352.2 | 7.5 | 140.6 | 18.2 |
| 2 −6 6 | 1.3783 | 67.96 | 2 | 106.0 | 0.7 | 78.7 | 5.7 |
| 6 −6 0 | 1.3724 | 68.29 | 2 | 34.3 | 0.1 | 63.9 | 3.7 |
| 6 −3 4 | 1.3649 | 68.71 | 2 | 25.6 | 0.0 | 78.2 | 5.5 |

### Limits

As a test, six supercells were drawn from the harmonic phonons' own distribution of displacements, with zero-point motion. This is the rms force that the harmonic constants miss in them, as a share of the whole, at the first of 100, 300 and 600 K where it passes 40%. A large share need not shift an element's mean frequency much.

| T (K) | All atoms of ordering F3-1 | O | F | K | Ca | Se | Pb |
| --- | --- | --- | --- | --- | --- | --- | --- |
| 300 | 36% | 39% | 31% | 43% | 28% | 33% | 35% |
| 600 | 51% | 54% | 53% | 59% | 33% | 46% | 43% |

| T (K) | All atoms of ordering F3-9 | O | F | K | Ca | Se | Pb |
| --- | --- | --- | --- | --- | --- | --- | --- |
| 300 | 47% | 51% | 41% | 58% | 30% | 42% | 40% |

Texture, absorption, anomalous scattering and diffuse scattering are left out. Each ordering is periodic, so lines that come only from its order would be weaker, broader or absent in a disordered sample. In ordering F3-1 51% of the rms force at 600 K isn't harmonic, so its values at that temperature and above are rough. For K in ordering F3-1 43% of the rms force isn't harmonic at 300 K, so that element's motion is rough from there. In ordering F3-9 47% of the rms force at 300 K isn't harmonic, so its values at that temperature and above are rough. No separate long-range electric term is added to the phonons, so the splitting of longitudinal from transverse optical modes is missing at Γ and rough near it.

Further known sources of error: a numerical error that none of the above covers.

## Local structure and the atoms' vibrations of polymorph F3

The phonons here are calculated in the learned interatomic potential that was used for the structure search.

Total scattering and X-ray absorption fine structure see distances between atoms, blurred by vibration. Neighbours tend to move together, so the blur is less than their separate motions would give. For two atoms joined by the unit vector d, the mean square relative displacement is σ² = d·U₁·d + d·U₂·d − 2⟨(d·u₁)(d·u₂)⟩, where U is an atom's own mean square displacement and the last term is summed over all the phonons with their phases.

Polymorph F3 is an ensemble of orderings. This covers ordering F3-1 (P1, 26 atoms) and ordering F3-9 (P-1, 52 atoms), which stand for 89% and 11% of its weight at 300 K, each for itself and for any uncalculated orderings that are assigned to it.

### Ordering F3-1

The phonons are the learned potential's, from a supercell of 2626 atoms and a mesh of 10×10×8 wave vectors. Distances are those of its static structure, with no thermal expansion.

#### Near contacts

Each row is a set of contacts that symmetry makes equal, in the first shell of its two elements. Two elements are listed if their shortest distance is within 1.25 times the larger of their nearest-neighbour distances. A shell ends at the widest gap in their distances that begins within 1.35 times the shortest. σ² is in Å². The last column is the share of the two atoms' separate motion at 300 K that their moving together removes.

| Pair | Length (Å) | In the primitive cell | σ² at 20 K | σ² at 100 K | σ² at 200 K | σ² at 300 K | σ² at 450 K | σ² at 600 K | Correlation |
| --- | --- | --- | --- | --- | --- | --- | --- | --- | --- |
| K–O | 2.531 | 1 | 0.0045 | 0.0053 | 0.0077 | 0.0105 | 0.0149 | 0.0194 | 70% |
| K–O | 2.585 | 1 | 0.0048 | 0.0055 | 0.0078 | 0.0105 | 0.0148 | 0.0193 | 62% |
| K–O | 2.615 | 1 | 0.0058 | 0.0067 | 0.0097 | 0.0133 | 0.0190 | 0.0250 | 75% |
| K–O | 2.626 | 1 | 0.0057 | 0.0067 | 0.0096 | 0.0132 | 0.0188 | 0.0247 | 58% |
| K–O | 2.693 | 1 | 0.0066 | 0.0079 | 0.0118 | 0.0164 | 0.0236 | 0.0311 | 60% |
| K–O | 2.720 | 1 | 0.0066 | 0.0082 | 0.0123 | 0.0172 | 0.0249 | 0.0327 | 53% |
| K–O | 2.723 | 1 | 0.0069 | 0.0085 | 0.0129 | 0.0180 | 0.0260 | 0.0342 | 58% |
| K–O | 2.760 | 1 | 0.0071 | 0.0089 | 0.0137 | 0.0193 | 0.0280 | 0.0369 | 41% |
| K–O | 2.765 | 1 | 0.0074 | 0.0093 | 0.0144 | 0.0203 | 0.0295 | 0.0389 | 46% |
| K–O | 2.769 | 1 | 0.0071 | 0.0102 | 0.0167 | 0.0239 | 0.0349 | 0.0461 | 49% |
| K–O | 2.793 | 1 | 0.0086 | 0.0119 | 0.0196 | 0.0281 | 0.0412 | 0.0545 | 55% |
| K–O | 2.794 | 1 | 0.0080 | 0.0105 | 0.0169 | 0.0241 | 0.0352 | 0.0464 | 39% |
| K–O | 2.795 | 1 | 0.0081 | 0.0108 | 0.0174 | 0.0247 | 0.0361 | 0.0477 | 44% |
| K–O | 2.810 | 1 | 0.0079 | 0.0103 | 0.0163 | 0.0231 | 0.0337 | 0.0444 | 47% |
| K–O | 2.811 | 1 | 0.0083 | 0.0112 | 0.0181 | 0.0258 | 0.0378 | 0.0500 | 44% |
| K–O | 2.824 | 1 | 0.0081 | 0.0109 | 0.0176 | 0.0250 | 0.0366 | 0.0483 | 38% |
| K–O | 2.834 | 1 | 0.0088 | 0.0121 | 0.0199 | 0.0284 | 0.0417 | 0.0551 | 50% |
| K–O | 2.860 | 1 | 0.0084 | 0.0115 | 0.0188 | 0.0268 | 0.0392 | 0.0518 | 37% |
| K–O | 2.881 | 1 | 0.0091 | 0.0129 | 0.0214 | 0.0307 | 0.0451 | 0.0597 | 32% |
| K–O | 2.888 | 1 | 0.0090 | 0.0130 | 0.0216 | 0.0310 | 0.0456 | 0.0604 | 33% |
| K–O | 2.911 | 1 | 0.0095 | 0.0139 | 0.0234 | 0.0337 | 0.0495 | 0.0656 | 34% |
| K–O | 2.935 | 1 | 0.0101 | 0.0158 | 0.0271 | 0.0392 | 0.0579 | 0.0767 | 17% |
| K–O | 2.950 | 1 | 0.0107 | 0.0167 | 0.0289 | 0.0420 | 0.0620 | 0.0822 | 19% |
| K–O | 2.963 | 1 | 0.0112 | 0.0177 | 0.0308 | 0.0448 | 0.0663 | 0.0879 | 25% |
| K–O | 2.969 | 1 | 0.0108 | 0.0165 | 0.0284 | 0.0413 | 0.0609 | 0.0808 | 26% |
| K–O | 2.970 | 1 | 0.0098 | 0.0153 | 0.0263 | 0.0380 | 0.0561 | 0.0744 | 24% |
| K–O | 3.017 | 1 | 0.0112 | 0.0182 | 0.0318 | 0.0463 | 0.0686 | 0.0910 | 20% |
| K–O | 3.039 | 1 | 0.0130 | 0.0227 | 0.0407 | 0.0596 | 0.0884 | 0.1174 | 11% |
| K–O | 3.061 | 1 | 0.0123 | 0.0220 | 0.0394 | 0.0578 | 0.0857 | 0.1138 | 5% |
| K–O | 3.127 | 1 | 0.0122 | 0.0226 | 0.0406 | 0.0596 | 0.0884 | 0.1174 | −6% |
| K–O | 3.168 | 1 | 0.0138 | 0.0277 | 0.0507 | 0.0747 | 0.1110 | 0.1476 | −6% |
| K–O | 3.193 | 1 | 0.0120 | 0.0210 | 0.0374 | 0.0548 | 0.0812 | 0.1078 | −4% |
| K–O | 3.197 | 1 | 0.0135 | 0.0250 | 0.0454 | 0.0667 | 0.0991 | 0.1317 | −8% |
| Ca–O | 2.286 | 1 | 0.0036 | 0.0039 | 0.0050 | 0.0064 | 0.0088 | 0.0113 | 73% |
| Ca–O | 2.301 | 1 | 0.0039 | 0.0042 | 0.0053 | 0.0068 | 0.0094 | 0.0121 | 73% |
| Ca–O | 2.318 | 1 | 0.0037 | 0.0042 | 0.0055 | 0.0072 | 0.0099 | 0.0128 | 65% |
| Ca–O | 2.361 | 1 | 0.0042 | 0.0049 | 0.0068 | 0.0091 | 0.0129 | 0.0167 | 62% |
| Se–O | 1.660 | 1 | 0.0015 | 0.0015 | 0.0015 | 0.0016 | 0.0017 | 0.0020 | 93% |
| Se–O | 1.674 | 1 | 0.0015 | 0.0015 | 0.0016 | 0.0016 | 0.0018 | 0.0021 | 92% |
| Se–O | 1.674 | 1 | 0.0015 | 0.0015 | 0.0016 | 0.0016 | 0.0018 | 0.0021 | 94% |
| Se–O | 1.683 | 1 | 0.0016 | 0.0016 | 0.0017 | 0.0018 | 0.0020 | 0.0024 | 93% |
| Se–O | 1.684 | 1 | 0.0016 | 0.0016 | 0.0016 | 0.0017 | 0.0019 | 0.0022 | 92% |
| Se–O | 1.685 | 1 | 0.0016 | 0.0016 | 0.0017 | 0.0017 | 0.0020 | 0.0023 | 93% |
| Se–O | 1.689 | 1 | 0.0016 | 0.0016 | 0.0016 | 0.0017 | 0.0020 | 0.0023 | 93% |
| Se–O | 1.689 | 1 | 0.0016 | 0.0016 | 0.0016 | 0.0017 | 0.0020 | 0.0023 | 93% |
| Se–O | 1.698 | 1 | 0.0016 | 0.0016 | 0.0017 | 0.0018 | 0.0020 | 0.0023 | 93% |
| Se–O | 1.711 | 1 | 0.0017 | 0.0017 | 0.0018 | 0.0019 | 0.0022 | 0.0026 | 91% |
| Se–O | 1.711 | 1 | 0.0017 | 0.0018 | 0.0018 | 0.0019 | 0.0022 | 0.0026 | 91% |
| Se–O | 1.722 | 1 | 0.0018 | 0.0018 | 0.0018 | 0.0020 | 0.0023 | 0.0027 | 92% |
| Pb–O | 2.325 | 1 | 0.0035 | 0.0041 | 0.0056 | 0.0074 | 0.0104 | 0.0136 | 73% |
| Pb–O | 2.338 | 1 | 0.0036 | 0.0043 | 0.0061 | 0.0082 | 0.0116 | 0.0152 | 70% |
| Pb–O | 2.392 | 1 | 0.0039 | 0.0052 | 0.0079 | 0.0110 | 0.0158 | 0.0207 | 57% |
| Pb–O | 2.805 | 1 | 0.0073 | 0.0129 | 0.0226 | 0.0328 | 0.0486 | 0.0644 | 9% |
| Pb–O | 2.924 | 1 | 0.0076 | 0.0138 | 0.0244 | 0.0355 | 0.0526 | 0.0698 | 9% |
| K–F | 2.525 | 1 | 0.0048 | 0.0054 | 0.0074 | 0.0099 | 0.0140 | 0.0182 | 52% |
| K–F | 2.587 | 1 | 0.0052 | 0.0061 | 0.0086 | 0.0117 | 0.0167 | 0.0218 | 45% |
| K–F | 2.685 | 1 | 0.0071 | 0.0086 | 0.0132 | 0.0186 | 0.0270 | 0.0356 | 41% |
| K–F | 2.719 | 1 | 0.0076 | 0.0095 | 0.0149 | 0.0211 | 0.0308 | 0.0406 | 38% |
| K–F | 2.724 | 1 | 0.0085 | 0.0111 | 0.0179 | 0.0256 | 0.0375 | 0.0496 | 39% |
| K–F | 2.741 | 1 | 0.0085 | 0.0112 | 0.0182 | 0.0260 | 0.0382 | 0.0505 | 34% |
| K–F | 2.774 | 1 | 0.0092 | 0.0129 | 0.0214 | 0.0309 | 0.0454 | 0.0602 | 26% |
| K–F | 2.787 | 1 | 0.0094 | 0.0131 | 0.0219 | 0.0316 | 0.0465 | 0.0616 | 24% |
| K–F | 2.845 | 1 | 0.0098 | 0.0142 | 0.0241 | 0.0348 | 0.0514 | 0.0681 | 20% |
| Ca–F | 2.235 | 1 | 0.0037 | 0.0039 | 0.0046 | 0.0058 | 0.0079 | 0.0102 | 67% |
| Ca–F | 2.254 | 1 | 0.0039 | 0.0041 | 0.0050 | 0.0063 | 0.0086 | 0.0111 | 65% |
| Pb–F | 2.816 | 1 | 0.0069 | 0.0104 | 0.0176 | 0.0255 | 0.0376 | 0.0498 | 25% |

Where a shell is narrow, a measurement sees its thermal σ² and the static variance of its lengths added together. By kind, and split at any gap of over 0.2 Å, these are:

| Pair | Contacts in the primitive cell | Mean length (Å) | Static variance (Å²) | Thermal σ² at 20 K (Å²) | At 300 K | Range of lengths (Å) | Range of σ² at 300 K |
| --- | --- | --- | --- | --- | --- | --- | --- |
| K–O | 33 | 2.866 | 0.0288 | 0.0090 | 0.0330 | 2.531 to 3.197 | 0.0105 to 0.0747 |
| Ca–O | 4 | 2.317 | 0.0008 | 0.0039 | 0.0074 | 2.286 to 2.361 | 0.0064 to 0.0091 |
| Se–O | 12 | 1.690 | 0.0003 | 0.0016 | 0.0018 | 1.660 to 1.722 | 0.0016 to 0.0020 |
| Pb–O from 2.33 Å | 3 | 2.352 | 0.0008 | 0.0037 | 0.0089 | 2.325 to 2.392 | 0.0074 to 0.0110 |
| Pb–O from 2.81 Å | 2 | 2.865 | 0.0035 | 0.0075 | 0.0342 | 2.805 to 2.924 | 0.0328 to 0.0355 |
| K–F | 9 | 2.710 | 0.0088 | 0.0078 | 0.0233 | 2.525 to 2.845 | 0.0099 to 0.0348 |
| Ca–F | 2 | 2.244 | 0.0001 | 0.0038 | 0.0061 | 2.235 to 2.254 | 0.0058 to 0.0063 |
| Pb–F | 1 | 2.816 | 0.0000 | 0.0069 | 0.0255 | 2.816 to 2.816 | 0.0255 to 0.0255 |

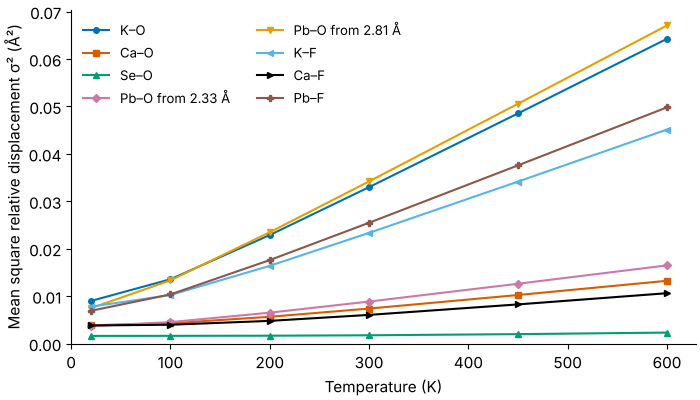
The mean σ² of each kind of near contact in ordering F3-1. A stiff bond has a small value that rises slowly.

#### Pair distribution

Every pair within 13.5 Å adds a Gaussian of variance σ² at its distance. With ρᵢⱼ(r) the pairs of two elements per Å and per atom, each counted from both of its atoms, ρ the atoms per Å³ and w an element's weight, G(r) = Σ wᵢ·wⱼ·ρᵢⱼ(r)/(⟨w⟩²·r) − 4πr·ρ. Here ρ = 1/16.917. For X-rays w is taken as the atomic number, and for neutrons it is the natural element's scattering length in pymatgen's table. At 300 K, in 1/Å²:

| r (Å) | X-rays | neutrons |
| --- | --- | --- |
| 1.20 | −0.89 | −0.89 |
| 1.30 | −0.97 | −0.97 |
| 1.40 | −1.04 | −1.04 |
| 1.50 | −1.11 | −1.11 |
| 1.60 | −0.61 | −0.23 |
| 1.70 | 2.66 | 5.26 |
| 1.80 | −1.12 | −0.97 |
| 1.90 | −1.41 | −1.41 |
| 2.00 | −1.48 | −1.48 |
| 2.10 | −1.48 | −1.46 |
| 2.20 | −1.06 | −0.94 |
| 2.30 | −0.47 | −0.34 |
| 2.40 | −0.71 | −0.66 |
| 2.50 | −0.96 | −0.52 |
| 2.60 | −0.56 | 1.10 |
| 2.70 | −0.46 | 0.87 |
| 2.80 | −0.65 | −0.16 |
| 2.90 | −0.87 | −0.40 |
| 3.00 | −1.12 | −0.45 |
| 3.10 | −1.31 | −0.40 |
| 3.20 | −1.37 | −0.34 |
| 3.30 | −1.07 | −0.24 |
| 3.40 | 0.31 | 0.10 |
| 3.50 | 2.89 | 0.76 |
| 3.60 | 4.81 | 1.28 |
| 3.70 | 5.34 | 1.40 |
| 3.80 | 4.55 | 1.09 |
| 3.90 | 2.72 | 0.40 |
| 4.00 | 0.74 | −0.34 |
| 4.10 | −0.54 | −0.76 |
| 4.20 | −1.24 | −0.93 |
| 4.30 | −1.55 | −0.93 |
| 4.40 | −1.50 | −0.68 |
| 4.50 | −1.33 | −0.32 |
| 4.60 | −1.13 | −0.01 |
| 4.70 | −0.83 | 0.29 |
| 4.80 | −0.62 | 0.54 |
| 4.90 | −0.82 | 0.52 |
| 5.00 | −1.21 | 0.28 |
| 5.10 | −1.36 | 0.06 |
| 5.20 | −1.22 | 0.02 |
| 5.30 | −0.96 | 0.12 |
| 5.40 | −0.76 | 0.20 |
| 5.50 | −0.68 | 0.17 |
| 5.60 | −0.76 | 0.03 |
| 5.70 | −0.99 | −0.26 |
| 5.80 | −1.18 | −0.55 |
| 5.90 | −1.06 | −0.61 |
| 6.00 | −0.35 | −0.24 |
| 6.10 | 0.67 | 0.29 |
| 6.20 | 1.35 | 0.54 |
| 6.30 | 1.62 | 0.53 |
| 6.40 | 1.93 | 0.51 |
| 6.50 | 2.41 | 0.50 |
| 6.60 | 2.62 | 0.34 |
| 6.70 | 2.01 | −0.05 |
| 6.80 | 0.60 | −0.57 |
| 6.90 | −0.90 | −0.95 |
| 7.00 | −1.73 | −1.02 |
| 7.10 | −1.55 | −0.73 |
| 7.20 | −0.43 | −0.09 |
| 7.30 | 0.92 | 0.57 |
| 7.40 | 1.46 | 0.79 |
| 7.50 | 0.96 | 0.55 |
| 7.60 | 0.24 | 0.26 |
| 7.70 | −0.11 | 0.14 |
| 7.80 | −0.23 | 0.11 |
| 7.90 | −0.42 | 0.07 |
| 8.00 | −0.91 | −0.09 |

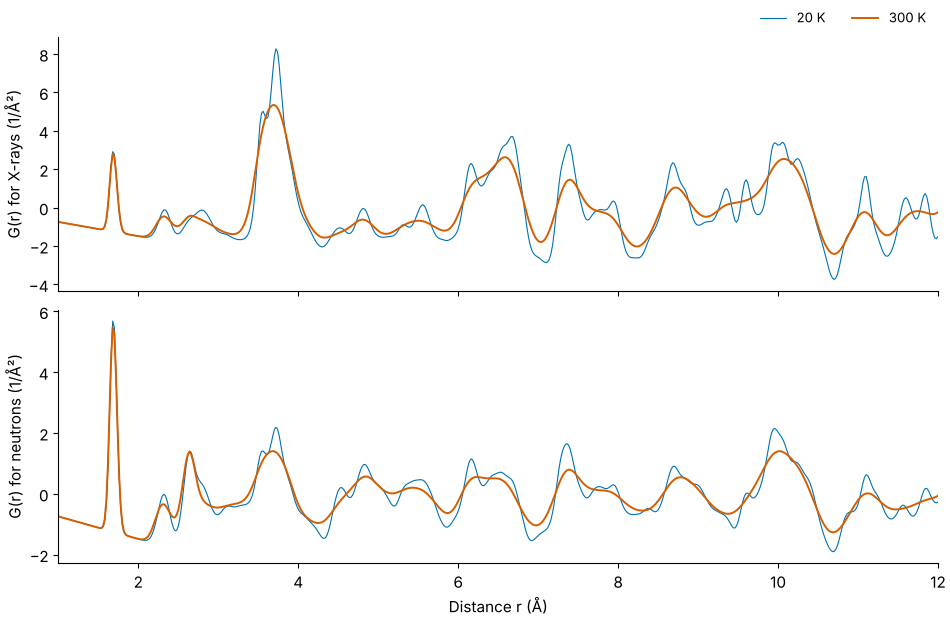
The reduced pair distribution function of ordering F3-1 at 20 and 300 K, weighted for X-rays and for neutrons. The peaks' widths come from harmonic vibration alone, with no instrument's blur.

#### Kinetic energies and isotopes

An atom's kinetic energy K is half of its share of every mode's energy, and its mean force constant is its mass times its mean square angular frequency. K exceeds the classical 3kT/2 by an amount that, when hot, goes as the force constant over the mass, so among one element's sites the stiffest draws the heavy isotopes most. Modes too soft to count elsewhere are given their classical energy here. For a nominal isotope one unit heavier than the element's mean mass m, whether or not it has one, ln β = (K/kT − 3/2)/(m + 1), to first order in the mass. For the first site below at 300 K that is (54.318/25.852 − 1.5)/(16.00 + 1) = 35.36×10⁻³. Between two phases at equilibrium the difference of their 1000 ln β is the vibrational part of the fractionation, per thousand. In the heaviest elements the nucleus's size matters more.

| Element | Atoms | Nearest neighbour (Å) | K at 20 K (meV) | K at 300 K | K at 600 K | Force constant (N/m) | 1000 ln β at 300 K | At 600 K |
| --- | --- | --- | --- | --- | --- | --- | --- | --- |
| O | 1 | 1.674 | 37.170 | 54.318 | 86.433 | 238 | 35.36 | 10.10 |
| O | 1 | 1.711 | 37.494 | 53.331 | 85.638 | 214 | 33.12 | 9.20 |
| O | 1 | 1.685 | 35.865 | 52.992 | 85.537 | 212 | 32.34 | 9.08 |
| O | 1 | 1.674 | 36.523 | 54.005 | 86.217 | 232 | 34.65 | 9.85 |
| O | 1 | 1.722 | 37.060 | 52.753 | 85.256 | 203 | 31.80 | 8.76 |
| O | 1 | 1.698 | 37.220 | 53.559 | 85.855 | 221 | 33.63 | 9.44 |
| O | 1 | 1.711 | 36.636 | 52.756 | 85.304 | 205 | 31.81 | 8.82 |
| O | 1 | 1.684 | 37.279 | 54.126 | 86.255 | 232 | 34.93 | 9.90 |
| O | 1 | 1.683 | 36.640 | 53.303 | 85.714 | 217 | 33.05 | 9.28 |
| O | 1 | 1.689 | 36.471 | 53.471 | 85.841 | 221 | 33.44 | 9.43 |
| O | 1 | 1.689 | 36.282 | 53.128 | 85.597 | 214 | 32.65 | 9.15 |
| O | 1 | 1.660 | 39.450 | 55.267 | 86.946 | 251 | 37.52 | 10.68 |
| F | 1 | 2.254 | 19.441 | 42.486 | 79.456 | 58 | 7.17 | 1.84 |
| F | 1 | 2.235 | 20.944 | 43.032 | 79.741 | 66 | 8.23 | 2.11 |
| K | 1 | 2.723 | 10.567 | 39.871 | 78.107 | 34 | 1.05 | 0.27 |
| K | 1 | 2.693 | 11.812 | 40.101 | 78.224 | 42 | 1.28 | 0.32 |
| K | 1 | 2.719 | 11.484 | 40.001 | 78.173 | 38 | 1.18 | 0.30 |
| K | 1 | 2.787 | 10.624 | 39.858 | 78.101 | 34 | 1.04 | 0.26 |
| K | 1 | 2.525 | 15.166 | 41.032 | 78.699 | 71 | 2.17 | 0.55 |
| K | 1 | 2.626 | 13.473 | 40.478 | 78.415 | 53 | 1.64 | 0.41 |
| Ca | 1 | 2.235 | 22.655 | 43.655 | 80.063 | 161 | 4.59 | 1.18 |
| Se | 1 | 1.674 | 24.312 | 47.128 | 82.222 | 611 | 4.04 | 1.13 |
| Se | 1 | 1.660 | 24.001 | 47.166 | 82.254 | 616 | 4.06 | 1.14 |
| Se | 1 | 1.683 | 24.097 | 47.065 | 82.178 | 605 | 4.01 | 1.12 |
| Se | 1 | 1.674 | 24.249 | 47.335 | 82.354 | 629 | 4.14 | 1.16 |
| Pb | 1 | 2.325 | 7.579 | 39.476 | 77.911 | 117 | 0.13 | 0.03 |

### Ordering F3-9

The phonons are the learned potential's, from a supercell of 416 atoms and a mesh of 8×8×6 wave vectors. Distances are those of its static structure, with no thermal expansion.

#### Near contacts

Each row is a set of contacts that symmetry makes equal, in the first shell of its two elements. Two elements are listed if their shortest distance is within 1.25 times the larger of their nearest-neighbour distances. A shell ends at the widest gap in their distances that begins within 1.35 times the shortest. σ² is in Å². The last column is the share of the two atoms' separate motion at 300 K that their moving together removes.

| Pair | Length (Å) | In the primitive cell | σ² at 20 K | σ² at 100 K | σ² at 200 K | σ² at 300 K | σ² at 450 K | σ² at 600 K | Correlation |
| --- | --- | --- | --- | --- | --- | --- | --- | --- | --- |
| K–O | 2.529 | 2 | 0.0045 | 0.0053 | 0.0076 | 0.0102 | 0.0145 | 0.0189 | 64% |
| K–O | 2.551 | 2 | 0.0050 | 0.0059 | 0.0087 | 0.0119 | 0.0170 | 0.0222 | 80% |
| K–O | 2.615 | 2 | 0.0051 | 0.0062 | 0.0092 | 0.0126 | 0.0181 | 0.0237 | 54% |
| K–O | 2.677 | 2 | 0.0063 | 0.0077 | 0.0115 | 0.0160 | 0.0230 | 0.0303 | 74% |
| K–O | 2.723 | 2 | 0.0071 | 0.0088 | 0.0135 | 0.0189 | 0.0274 | 0.0361 | 55% |
| K–O | 2.732 | 2 | 0.0074 | 0.0097 | 0.0155 | 0.0219 | 0.0319 | 0.0421 | 51% |
| K–O | 2.745 | 2 | 0.0077 | 0.0113 | 0.0187 | 0.0268 | 0.0392 | 0.0518 | 60% |
| K–O | 2.758 | 2 | 0.0071 | 0.0090 | 0.0140 | 0.0197 | 0.0286 | 0.0377 | 48% |
| K–O | 2.766 | 2 | 0.0075 | 0.0097 | 0.0152 | 0.0215 | 0.0313 | 0.0412 | 44% |
| K–O | 2.771 | 2 | 0.0068 | 0.0088 | 0.0136 | 0.0190 | 0.0276 | 0.0364 | 51% |
| K–O | 2.773 | 2 | 0.0078 | 0.0101 | 0.0160 | 0.0226 | 0.0330 | 0.0435 | 47% |
| K–O | 2.782 | 2 | 0.0076 | 0.0097 | 0.0153 | 0.0216 | 0.0315 | 0.0416 | 49% |
| K–O | 2.797 | 2 | 0.0084 | 0.0115 | 0.0187 | 0.0267 | 0.0391 | 0.0516 | 56% |
| K–O | 2.806 | 2 | 0.0081 | 0.0111 | 0.0181 | 0.0258 | 0.0378 | 0.0500 | 42% |
| K–O | 2.871 | 2 | 0.0090 | 0.0127 | 0.0211 | 0.0303 | 0.0445 | 0.0589 | 33% |
| K–O | 2.882 | 2 | 0.0085 | 0.0119 | 0.0194 | 0.0277 | 0.0406 | 0.0536 | 33% |
| K–O | 2.905 | 2 | 0.0110 | 0.0173 | 0.0299 | 0.0435 | 0.0642 | 0.0852 | 48% |
| K–O | 2.911 | 2 | 0.0103 | 0.0164 | 0.0283 | 0.0410 | 0.0606 | 0.0803 | 29% |
| K–O | 2.915 | 2 | 0.0095 | 0.0143 | 0.0242 | 0.0349 | 0.0513 | 0.0680 | 21% |
| K–O | 2.928 | 2 | 0.0096 | 0.0144 | 0.0243 | 0.0351 | 0.0516 | 0.0684 | 22% |
| K–O | 2.935 | 2 | 0.0097 | 0.0144 | 0.0243 | 0.0351 | 0.0516 | 0.0684 | 36% |
| K–O | 2.945 | 2 | 0.0103 | 0.0158 | 0.0270 | 0.0392 | 0.0578 | 0.0766 | 37% |
| K–O | 2.950 | 2 | 0.0114 | 0.0179 | 0.0311 | 0.0452 | 0.0669 | 0.0887 | 34% |
| K–O | 2.952 | 2 | 0.0105 | 0.0170 | 0.0295 | 0.0428 | 0.0633 | 0.0839 | 23% |
| K–O | 2.968 | 2 | 0.0159 | 0.0378 | 0.0709 | 0.1050 | 0.1566 | 0.2083 | 6% |
| K–O | 3.010 | 2 | 0.0103 | 0.0172 | 0.0300 | 0.0436 | 0.0645 | 0.0856 | 10% |
| K–O | 3.043 | 2 | 0.0121 | 0.0212 | 0.0379 | 0.0554 | 0.0822 | 0.1091 | 5% |
| K–O | 3.068 | 2 | 0.0116 | 0.0202 | 0.0358 | 0.0522 | 0.0774 | 0.1027 | 2% |
| K–O | 3.092 | 2 | 0.0123 | 0.0230 | 0.0414 | 0.0607 | 0.0901 | 0.1197 | 2% |
| K–O | 3.100 | 2 | 0.0109 | 0.0180 | 0.0315 | 0.0459 | 0.0679 | 0.0900 | 6% |
| K–O | 3.139 | 2 | 0.0120 | 0.0208 | 0.0370 | 0.0541 | 0.0802 | 0.1065 | 7% |
| K–O | 3.174 | 2 | 0.0157 | 0.0353 | 0.0660 | 0.0975 | 0.1453 | 0.1933 | −6% |
| K–O | 3.178 | 2 | 0.0167 | 0.0393 | 0.0740 | 0.1096 | 0.1634 | 0.2175 | −26% |
| K–O | 3.185 | 2 | 0.0134 | 0.0247 | 0.0447 | 0.0657 | 0.0975 | 0.1296 | −4% |
| K–O | 3.202 | 2 | 0.0102 | 0.0179 | 0.0316 | 0.0460 | 0.0681 | 0.0903 | 9% |
| Ca–O | 2.287 | 2 | 0.0034 | 0.0038 | 0.0049 | 0.0063 | 0.0086 | 0.0110 | 67% |
| Ca–O | 2.309 | 2 | 0.0039 | 0.0043 | 0.0055 | 0.0072 | 0.0099 | 0.0128 | 74% |
| Ca–O | 2.314 | 2 | 0.0036 | 0.0041 | 0.0055 | 0.0073 | 0.0101 | 0.0130 | 62% |
| Ca–O | 2.345 | 2 | 0.0042 | 0.0046 | 0.0062 | 0.0081 | 0.0113 | 0.0147 | 71% |
| Se–O | 1.667 | 2 | 0.0015 | 0.0015 | 0.0015 | 0.0016 | 0.0018 | 0.0021 | 96% |
| Se–O | 1.673 | 2 | 0.0015 | 0.0015 | 0.0016 | 0.0016 | 0.0018 | 0.0021 | 93% |
| Se–O | 1.678 | 2 | 0.0015 | 0.0015 | 0.0016 | 0.0017 | 0.0019 | 0.0021 | 93% |
| Se–O | 1.679 | 2 | 0.0016 | 0.0016 | 0.0016 | 0.0017 | 0.0019 | 0.0022 | 92% |
| Se–O | 1.681 | 2 | 0.0016 | 0.0016 | 0.0016 | 0.0017 | 0.0019 | 0.0022 | 94% |
| Se–O | 1.681 | 2 | 0.0016 | 0.0016 | 0.0016 | 0.0017 | 0.0019 | 0.0022 | 91% |
| Se–O | 1.686 | 2 | 0.0016 | 0.0016 | 0.0016 | 0.0017 | 0.0019 | 0.0022 | 92% |
| Se–O | 1.686 | 2 | 0.0016 | 0.0016 | 0.0016 | 0.0017 | 0.0019 | 0.0022 | 94% |
| Se–O | 1.694 | 2 | 0.0017 | 0.0017 | 0.0017 | 0.0018 | 0.0021 | 0.0024 | 93% |
| Se–O | 1.707 | 2 | 0.0017 | 0.0017 | 0.0018 | 0.0019 | 0.0022 | 0.0026 | 92% |
| Se–O | 1.717 | 2 | 0.0018 | 0.0018 | 0.0018 | 0.0020 | 0.0023 | 0.0027 | 92% |
| Se–O | 1.723 | 2 | 0.0018 | 0.0018 | 0.0018 | 0.0020 | 0.0023 | 0.0027 | 91% |
| Pb–O | 2.307 | 2 | 0.0031 | 0.0036 | 0.0048 | 0.0063 | 0.0088 | 0.0114 | 73% |
| Pb–O | 2.380 | 2 | 0.0039 | 0.0048 | 0.0069 | 0.0095 | 0.0135 | 0.0177 | 66% |
| Pb–O | 2.487 | 2 | 0.0056 | 0.0087 | 0.0146 | 0.0209 | 0.0306 | 0.0405 | 47% |
| Pb–O | 2.649 | 2 | 0.0069 | 0.0119 | 0.0207 | 0.0300 | 0.0443 | 0.0588 | 26% |
| K–F | 2.536 | 2 | 0.0049 | 0.0055 | 0.0076 | 0.0103 | 0.0146 | 0.0191 | 53% |
| K–F | 2.570 | 2 | 0.0051 | 0.0059 | 0.0082 | 0.0111 | 0.0158 | 0.0207 | 48% |
| K–F | 2.663 | 2 | 0.0069 | 0.0084 | 0.0127 | 0.0178 | 0.0259 | 0.0341 | 45% |
| K–F | 2.689 | 2 | 0.0077 | 0.0096 | 0.0151 | 0.0214 | 0.0312 | 0.0412 | 45% |
| K–F | 2.708 | 2 | 0.0074 | 0.0092 | 0.0143 | 0.0203 | 0.0295 | 0.0390 | 42% |
| K–F | 2.739 | 2 | 0.0089 | 0.0122 | 0.0201 | 0.0289 | 0.0425 | 0.0563 | 37% |
| K–F | 2.762 | 2 | 0.0094 | 0.0133 | 0.0222 | 0.0320 | 0.0471 | 0.0624 | 31% |
| K–F | 2.816 | 2 | 0.0095 | 0.0137 | 0.0231 | 0.0334 | 0.0492 | 0.0652 | 19% |
| K–F | 2.933 | 2 | 0.0116 | 0.0194 | 0.0344 | 0.0504 | 0.0747 | 0.0992 | 2% |
| Ca–F | 2.225 | 2 | 0.0036 | 0.0038 | 0.0045 | 0.0056 | 0.0076 | 0.0097 | 71% |
| Ca–F | 2.241 | 2 | 0.0038 | 0.0039 | 0.0047 | 0.0060 | 0.0082 | 0.0105 | 69% |
| Pb–F | 2.774 | 2 | 0.0068 | 0.0106 | 0.0182 | 0.0263 | 0.0389 | 0.0516 | 23% |

Where a shell is narrow, a measurement sees its thermal σ² and the static variance of its lengths added together. By kind, and split at any gap of over 0.2 Å, these are:

| Pair | Contacts in the primitive cell | Mean length (Å) | Static variance (Å²) | Thermal σ² at 20 K (Å²) | At 300 K | Range of lengths (Å) | Range of σ² at 300 K |
| --- | --- | --- | --- | --- | --- | --- | --- |
| K–O | 70 | 2.897 | 0.0318 | 0.0096 | 0.0396 | 2.529 to 3.202 | 0.0102 to 0.1096 |
| Ca–O | 8 | 2.314 | 0.0004 | 0.0038 | 0.0072 | 2.287 to 2.345 | 0.0063 to 0.0081 |
| Se–O | 24 | 1.689 | 0.0003 | 0.0016 | 0.0017 | 1.667 to 1.723 | 0.0016 to 0.0020 |
| Pb–O | 8 | 2.456 | 0.0165 | 0.0049 | 0.0167 | 2.307 to 2.649 | 0.0063 to 0.0300 |
| K–F | 18 | 2.713 | 0.0130 | 0.0079 | 0.0251 | 2.536 to 2.933 | 0.0103 to 0.0504 |
| Ca–F | 4 | 2.233 | 0.0001 | 0.0037 | 0.0058 | 2.225 to 2.241 | 0.0056 to 0.0060 |
| Pb–F | 2 | 2.774 | 0.0000 | 0.0068 | 0.0263 | 2.774 to 2.774 | 0.0263 to 0.0263 |

#### Pair distribution

Every pair within 13.5 Å adds a Gaussian of variance σ² at its distance. With ρᵢⱼ(r) the pairs of two elements per Å and per atom, each counted from both of its atoms, ρ the atoms per Å³ and w an element's weight, G(r) = Σ wᵢ·wⱼ·ρᵢⱼ(r)/(⟨w⟩²·r) − 4πr·ρ. Here ρ = 1/16.913. For X-rays w is taken as the atomic number, and for neutrons it is the natural element's scattering length in pymatgen's table. At 300 K, in 1/Å²:

| r (Å) | X-rays | neutrons |
| --- | --- | --- |
| 1.20 | −0.89 | −0.89 |
| 1.30 | −0.97 | −0.97 |
| 1.40 | −1.04 | −1.04 |
| 1.50 | −1.11 | −1.11 |
| 1.60 | −0.61 | −0.23 |
| 1.70 | 2.66 | 5.26 |
| 1.80 | −1.12 | −0.98 |
| 1.90 | −1.41 | −1.41 |
| 2.00 | −1.48 | −1.48 |
| 2.10 | −1.47 | −1.45 |
| 2.20 | −1.07 | −0.94 |
| 2.30 | −0.59 | −0.44 |
| 2.40 | −0.76 | −0.70 |
| 2.50 | −0.81 | −0.41 |
| 2.60 | −0.41 | 1.18 |
| 2.70 | −0.45 | 0.84 |
| 2.80 | −0.73 | −0.23 |
| 2.90 | −0.92 | −0.36 |
| 3.00 | −1.05 | −0.24 |
| 3.10 | −1.15 | −0.11 |
| 3.20 | −1.22 | −0.15 |
| 3.30 | −0.95 | −0.26 |
| 3.40 | 0.46 | −0.09 |
| 3.50 | 3.27 | 0.59 |
| 3.60 | 5.17 | 1.14 |
| 3.70 | 4.60 | 1.06 |
| 3.80 | 3.52 | 0.80 |
| 3.90 | 2.56 | 0.47 |
| 4.00 | 1.41 | 0.01 |
| 4.10 | 0.19 | −0.42 |
| 4.20 | −0.83 | −0.71 |
| 4.30 | −1.43 | −0.87 |
| 4.40 | −1.58 | −0.83 |
| 4.50 | −1.41 | −0.52 |
| 4.60 | −1.00 | 0.01 |
| 4.70 | −0.51 | 0.59 |
| 4.80 | −0.34 | 0.83 |
| 4.90 | −0.72 | 0.56 |
| 5.00 | −1.29 | 0.11 |
| 5.10 | −1.56 | −0.11 |
| 5.20 | −1.46 | −0.08 |
| 5.30 | −1.09 | 0.08 |
| 5.40 | −0.68 | 0.22 |
| 5.50 | −0.59 | 0.14 |
| 5.60 | −0.85 | −0.18 |
| 5.70 | −1.22 | −0.53 |
| 5.80 | −1.34 | −0.68 |
| 5.90 | −0.96 | −0.47 |
| 6.00 | −0.12 | 0.02 |
| 6.10 | 0.79 | 0.51 |
| 6.20 | 1.35 | 0.72 |
| 6.30 | 1.54 | 0.64 |
| 6.40 | 1.69 | 0.45 |
| 6.50 | 2.05 | 0.31 |
| 6.60 | 2.38 | 0.21 |
| 6.70 | 2.06 | −0.04 |
| 6.80 | 0.88 | −0.47 |
| 6.90 | −0.60 | −0.88 |
| 7.00 | −1.53 | −1.01 |
| 7.10 | −1.59 | −0.80 |
| 7.20 | −1.06 | −0.43 |
| 7.30 | −0.39 | −0.06 |
| 7.40 | 0.13 | 0.25 |
| 7.50 | 0.41 | 0.45 |
| 7.60 | 0.49 | 0.56 |
| 7.70 | 0.39 | 0.53 |
| 7.80 | 0.11 | 0.42 |
| 7.90 | −0.36 | 0.23 |
| 8.00 | −1.04 | −0.04 |

#### Kinetic energies and isotopes

An atom's kinetic energy K is half of its share of every mode's energy, and its mean force constant is its mass times its mean square angular frequency. K exceeds the classical 3kT/2 by an amount that, when hot, goes as the force constant over the mass, so among one element's sites the stiffest draws the heavy isotopes most. Modes too soft to count elsewhere are given their classical energy here. For a nominal isotope one unit heavier than the element's mean mass m, whether or not it has one, ln β = (K/kT − 3/2)/(m + 1), to first order in the mass. For the first site below at 300 K that is (54.116/25.852 − 1.5)/(16.00 + 1) = 34.90×10⁻³. Between two phases at equilibrium the difference of their 1000 ln β is the vibrational part of the fractionation, per thousand. In the heaviest elements the nucleus's size matters more.

| Element | Atoms | Nearest neighbour (Å) | K at 20 K (meV) | K at 300 K | K at 600 K | Force constant (N/m) | 1000 ln β at 300 K | At 600 K |
| --- | --- | --- | --- | --- | --- | --- | --- | --- |
| O | 2 | 1.678 | 36.619 | 54.116 | 86.306 | 234 | 34.90 | 9.96 |
| O | 2 | 1.679 | 37.905 | 54.213 | 86.293 | 233 | 35.12 | 9.94 |
| O | 2 | 1.681 | 36.868 | 53.516 | 85.853 | 221 | 33.54 | 9.44 |
| O | 2 | 1.673 | 36.512 | 53.937 | 86.179 | 231 | 34.49 | 9.81 |
| O | 2 | 1.707 | 36.553 | 52.882 | 85.398 | 208 | 32.09 | 8.92 |
| O | 2 | 1.686 | 36.108 | 53.696 | 86.022 | 226 | 33.95 | 9.63 |
| O | 2 | 1.681 | 37.594 | 54.141 | 86.267 | 233 | 34.96 | 9.91 |
| O | 2 | 1.694 | 35.867 | 52.792 | 85.386 | 208 | 31.89 | 8.91 |
| O | 2 | 1.723 | 38.356 | 53.370 | 85.599 | 212 | 33.20 | 9.15 |
| O | 2 | 1.686 | 36.366 | 53.232 | 85.669 | 216 | 32.89 | 9.23 |
| O | 2 | 1.667 | 36.803 | 54.371 | 86.463 | 239 | 35.48 | 10.13 |
| O | 2 | 1.717 | 36.193 | 52.403 | 85.073 | 198 | 31.00 | 8.55 |
| F | 2 | 2.241 | 19.674 | 42.638 | 79.538 | 60 | 7.47 | 1.92 |
| F | 2 | 2.225 | 21.216 | 43.144 | 79.800 | 68 | 8.45 | 2.17 |
| K | 2 | 2.745 | 10.930 | 39.909 | 78.126 | 35 | 1.09 | 0.28 |
| K | 2 | 2.689 | 11.650 | 40.051 | 78.198 | 40 | 1.23 | 0.31 |
| K | 2 | 2.663 | 12.057 | 40.138 | 78.242 | 43 | 1.31 | 0.33 |
| K | 2 | 2.529 | 15.796 | 41.180 | 78.775 | 76 | 2.32 | 0.59 |
| K | 2 | 2.739 | 9.870 | 39.728 | 78.035 | 30 | 0.92 | 0.23 |
| K | 2 | 2.708 | 12.146 | 40.159 | 78.253 | 43 | 1.33 | 0.34 |
| Ca | 2 | 2.225 | 22.833 | 43.735 | 80.106 | 164 | 4.67 | 1.20 |
| Se | 2 | 1.678 | 24.376 | 47.139 | 82.224 | 611 | 4.04 | 1.13 |
| Se | 2 | 1.667 | 24.032 | 47.208 | 82.277 | 619 | 4.08 | 1.14 |
| Se | 2 | 1.681 | 24.539 | 47.260 | 82.300 | 622 | 4.10 | 1.15 |
| Se | 2 | 1.673 | 23.987 | 47.228 | 82.290 | 621 | 4.09 | 1.14 |
| Pb | 2 | 2.307 | 7.572 | 39.450 | 77.897 | 113 | 0.12 | 0.03 |

### Limits

As a test, six supercells were drawn from the harmonic phonons' own distribution of displacements, with zero-point motion. This is the rms force that the harmonic constants miss in them, as a share of the whole, at the first of 100, 300 and 600 K where it passes 40%. A large share need not shift an element's mean frequency much.

| T (K) | All atoms of ordering F3-1 | O | F | K | Ca | Se | Pb |
| --- | --- | --- | --- | --- | --- | --- | --- |
| 300 | 36% | 39% | 31% | 43% | 28% | 33% | 35% |
| 600 | 51% | 54% | 53% | 59% | 33% | 46% | 43% |

| T (K) | All atoms of ordering F3-9 | O | F | K | Ca | Se | Pb |
| --- | --- | --- | --- | --- | --- | --- | --- |
| 300 | 47% | 51% | 41% | 58% | 30% | 42% | 40% |

The motion is harmonic, so the peaks are symmetric. These values have no error bar of their own. In ordering F3-1 51% of the rms force at 600 K isn't harmonic, so its values at that temperature and above are rough. For K in ordering F3-1 43% of the rms force isn't harmonic at 300 K, so that element's motion is rough from there. In ordering F3-9 47% of the rms force at 300 K isn't harmonic, so its values at that temperature and above are rough. No separate long-range electric term is added to the phonons, so the splitting of longitudinal from transverse optical modes is missing at Γ and rough near it. The K–O shell has no clear end, as the next distance after 3.197 Å is 3.340 Å. A shell ends at the widest gap in its distances that begins within 1.35 times the shortest. For loose contacts a small change of structure can move that end far, so their counts and means can't be compared between polymorphs. The Pb–F contacts stop at 2.816 Å, and the next is at 5.424 Å.

## Carrier masses of K6CaPbSe4O12F2 (F3)

The bands are VASP's, in r²SCAN, with a Hubbard U where the polymorph has one.

The values are those of one ordering, F3-1, which stands for 89% of the polymorph at 300 K. The other orderings are left out, and so is the scattering by disorder.

### The bands

The cell, in Å, is the one relaxed in r²SCAN+rVV10, with 26 atoms. Tensors below are in its Cartesian frame, directions in square brackets are the nearest short multiples of its vectors, within 8°, and k-points are fractions of its reciprocal vectors.

```
    7.2556     0.0073    -0.0198
    1.0801     7.3229    -0.0001
    1.8130     1.8808     8.2226
```

The density was found in r²SCAN without spin–orbit coupling, in VASP, with plane waves to 500 eV on a 4×4×3 mesh. rVV10, which serves the forces, is left out.

VASP printed these iterations, with the energy, its change and the residuals:

```
       N       E                     dE             d eps       ncg     rms          rms(c)
DAV:   1    -0.301856377702E+03   -0.30186E+03   -0.40178E+00  8550   0.141E+01    0.198E+00
DAV:   2    -0.301824320526E+03    0.32057E-01   -0.37421E-01 10160   0.466E+00    0.143E+00
DAV:   3    -0.301821139956E+03    0.31806E-02   -0.65009E-02 10930   0.128E+00    0.885E-01
DAV:   4    -0.301821162286E+03   -0.22329E-04   -0.10206E-02 10600   0.771E-01    0.374E-01
DAV:   5    -0.301820114052E+03    0.10482E-02   -0.43410E-03 10640   0.413E-01    0.159E-01
DAV:   6    -0.301820416957E+03   -0.30290E-03   -0.27083E-03 10440   0.283E-01    0.119E-01
DAV:   7    -0.301820296654E+03    0.12030E-03   -0.35514E-04  8090   0.148E-01    0.668E-02
DAV:   8    -0.301820262132E+03    0.34522E-04   -0.35000E-04  8340   0.916E-02    0.128E-02
DAV:   9    -0.301820240957E+03    0.21176E-04   -0.22382E-05  4680   0.488E-02    0.558E-03
DAV:  10    -0.301820236205E+03    0.47517E-05   -0.11006E-05  4680   0.252E-02
   1 F= -.30182024E+03 E0= -.30182024E+03  d E =-.101330-129
```

Transport needs the bands' slopes within a few kT of each edge, which a uniform mesh smooths over where a valley is narrow. So the levels were found on a 6×6×6 mesh. No band bends sharply enough near an edge to need a finer spacing there. The mesh has 112 distinct k-points. 12 valence and 7 conduction bands come within 1.2 eV of the edges, and BoltzTraP2 fitted each by a Fourier series that reaches 91 Å in real space. The density, the levels and the fit took 462 s on 60 CPUs (Intel Xeon).

These are the levels in eV that VASP returned at those k-points, beginning with the nearest to either edge. V1 is the highest valence level and C1 the lowest conduction level.

| k | V3 | V2 | V1 | C1 | C2 | C3 |
| --- | --- | --- | --- | --- | --- | --- |
| (0.5, 0.5, 0.5) | 1.6236 | 1.6734 | 1.9777 | 6.5935 | 6.9020 | 7.0621 |
| (0, 0, 0) | 1.5502 | 1.6554 | 1.9104 | 6.5182 | 6.7785 | 6.8798 |
| (0.5, 0.5, 0.333) | 1.6122 | 1.6943 | 1.9740 | 6.5928 | 6.9024 | 7.0809 |
| (0.5, 0.5, 0.167) | 1.6088 | 1.7273 | 1.9636 | 6.5923 | 6.8938 | 7.1217 |
| (0.167, 0, 0) | 1.5543 | 1.6625 | 1.8996 | 6.5370 | 6.7965 | 6.9358 |
| (0.5, 0.5, 0) | 1.6108 | 1.7435 | 1.9565 | 6.5925 | 6.8864 | 7.1224 |
| (0.5, 0.333, 0.333) | 1.6127 | 1.6415 | 1.9524 | 6.6339 | 6.8041 | 7.0865 |
| (0.167, 0, 0.167) | 1.5647 | 1.6569 | 1.8971 | 6.5448 | 6.8011 | 6.9384 |
| (0.167, 0.167, 0.167) | 1.5543 | 1.6231 | 1.9152 | 6.5454 | 6.7310 | 6.9151 |
| (0.5, 0.333, 0.167) | 1.6042 | 1.6740 | 1.9485 | 6.6361 | 6.8122 | 7.0759 |
| (0.333, 0.5, −0.333) | 1.6102 | 1.6652 | 1.9455 | 6.6509 | 6.9108 | 7.0874 |
| (0, 0, 0.167) | 1.5561 | 1.6521 | 1.9047 | 6.5518 | 6.7852 | 6.8648 |
| (0.5, 0.333, 0.5) | 1.6160 | 1.6542 | 1.9436 | 6.6392 | 6.8117 | 7.0681 |
| (0, 0.167, 0) | 1.5441 | 1.6632 | 1.8987 | 6.5534 | 6.8446 | 6.9213 |
| (0.333, 0.5, −0.167) | 1.6130 | 1.6908 | 1.9418 | 6.6562 | 6.9159 | 7.0601 |
| (0, 0.167, 0.167) | 1.5462 | 1.6516 | 1.9003 | 6.5545 | 6.8534 | 6.9033 |
| (0.333, 0.5, 0.5) | 1.5977 | 1.6694 | 1.9406 | 6.6442 | 6.8974 | 7.0925 |
| (0.333, 0.333, 0.333) | 1.5795 | 1.6210 | 1.9402 | 6.5807 | 6.7433 | 6.9948 |
| (0.333, 0.333, 0.167) | 1.5795 | 1.6319 | 1.9398 | 6.5804 | 6.7478 | 6.9953 |
| (0.333, 0.5, 0.333) | 1.5863 | 1.6974 | 1.9337 | 6.6425 | 6.8950 | 7.0783 |
| (0.5, 0.333, 0) | 1.6001 | 1.7067 | 1.9337 | 6.6430 | 6.8317 | 7.0431 |
| (0.333, 0.333, 0.5) | 1.5899 | 1.6273 | 1.9330 | 6.5960 | 6.7545 | 6.9945 |
| (0.333, 0.5, 0) | 1.6048 | 1.7154 | 1.9329 | 6.6565 | 6.9065 | 7.0567 |
| (0.5, 0.333, −0.333) | 1.6031 | 1.6863 | 1.9324 | 6.6449 | 6.8379 | 7.0387 |
| (0.333, 0.333, 0) | 1.5755 | 1.6517 | 1.9312 | 6.5899 | 6.7729 | 6.9879 |
| (0.167, 0.167, 0) | 1.5469 | 1.6359 | 1.9100 | 6.5651 | 6.7212 | 6.9242 |
| (0.333, 0.5, 0.167) | 1.5898 | 1.7175 | 1.9298 | 6.6495 | 6.8985 | 7.0711 |
| (0.333, 0.333, −0.333) | 1.5877 | 1.6383 | 1.9274 | 6.6032 | 6.7840 | 6.9763 |
| (0.5, 0.333, −0.167) | 1.5955 | 1.7111 | 1.9262 | 6.6465 | 6.8504 | 7.0241 |
| (0.333, 0.333, −0.167) | 1.5758 | 1.6530 | 1.9260 | 6.5980 | 6.7978 | 6.9691 |
| (0.167, 0.167, 0.333) | 1.5768 | 1.6051 | 1.9055 | 6.5735 | 6.7313 | 6.9122 |
| (0.333, 0, 0.167) | 1.5687 | 1.6731 | 1.8723 | 6.5754 | 6.8375 | 7.0229 |
| (0.333, 0.167, 0.167) | 1.5724 | 1.6204 | 1.9121 | 6.5759 | 6.7202 | 6.9902 |
| (0.333, −0.333, −0.167) | 1.5858 | 1.6768 | 1.9193 | 6.7408 | 6.9284 | 7.0138 |
| (0.167, 0, −0.167) | 1.5585 | 1.6538 | 1.8912 | 6.5825 | 6.7884 | 6.9200 |
| (0.333, −0.333, −0.333) | 1.5863 | 1.6514 | 1.9131 | 6.7401 | 6.9150 | 7.0429 |
| (0.333, 0.167, 0.333) | 1.5813 | 1.6078 | 1.9071 | 6.5835 | 6.7156 | 6.9901 |
| (0.167, −0.167, 0) | 1.5525 | 1.6936 | 1.8809 | 6.5852 | 6.9326 | 7.0067 |
| (0.167, 0.333, 0.167) | 1.5501 | 1.6237 | 1.9089 | 6.5980 | 6.8110 | 6.9688 |
| (0.333, 0, 0) | 1.5579 | 1.6802 | 1.8734 | 6.5879 | 6.8466 | 6.9962 |
| (0.333, −0.333, 0) | 1.5866 | 1.7017 | 1.9074 | 6.7458 | 6.9270 | 7.0247 |
| (0.333, 0.167, 0) | 1.5528 | 1.6394 | 1.9050 | 6.6020 | 6.7238 | 6.9753 |
| (0.167, 0, 0.333) | 1.5865 | 1.6400 | 1.8853 | 6.5932 | 6.7837 | 6.9549 |
| (0.167, 0.333, 0.333) | 1.5706 | 1.6092 | 1.9021 | 6.6009 | 6.8121 | 6.9597 |
| (0.167, 0.333, 0) | 1.5497 | 1.6373 | 1.9013 | 6.6291 | 6.8088 | 6.9713 |
| (0.333, 0, 0.333) | 1.5843 | 1.6509 | 1.8646 | 6.5958 | 6.8195 | 7.0261 |
| (0.167, 0.167, −0.167) | 1.5587 | 1.6352 | 1.8959 | 6.6101 | 6.7237 | 6.9107 |
| (0.333, 0.167, 0.5) | 1.5753 | 1.6153 | 1.8957 | 6.6206 | 6.7074 | 6.9790 |
| (0.333, 0.167, −0.167) | 1.5564 | 1.6375 | 1.8951 | 6.6298 | 6.7291 | 6.9523 |
| (0.5, 0.167, 0.167) | 1.5904 | 1.6532 | 1.8950 | 6.6393 | 6.8184 | 7.0264 |
| (0, 0.167, −0.167) | 1.5604 | 1.6641 | 1.8849 | 6.6009 | 6.8547 | 6.9029 |
| (0, 0.167, 0.333) | 1.5613 | 1.6391 | 1.8874 | 6.6013 | 6.8248 | 6.9259 |
| (0.333, −0.333, 0.5) | 1.5999 | 1.6584 | 1.8939 | 6.7402 | 6.9117 | 7.0664 |
| (0.5, 0.167, 0.333) | 1.5984 | 1.6274 | 1.8929 | 6.6362 | 6.8033 | 7.0258 |
| (0, 0, 0.333) | 1.5705 | 1.6437 | 1.8920 | 6.6124 | 6.7601 | 6.8907 |
| (0.333, 0.167, −0.333) | 1.5738 | 1.6210 | 1.8910 | 6.6419 | 6.7151 | 6.9574 |
| (0.167, −0.167, −0.167) | 1.5586 | 1.6784 | 1.8795 | 6.6053 | 6.9303 | 6.9869 |
| (0.167, 0.167, 0.5) | 1.5838 | 1.6097 | 1.8896 | 6.6195 | 6.7183 | 6.9269 |
| (0.333, −0.333, 0.167) | 1.5817 | 1.7107 | 1.8895 | 6.7516 | 6.9392 | 7.0356 |
| (0.167, 0.333, −0.167) | 1.5598 | 1.6424 | 1.8887 | 6.6587 | 6.8196 | 6.9446 |
| (0.167, 0.333, 0.5) | 1.5804 | 1.6180 | 1.8870 | 6.6359 | 6.8089 | 6.9564 |
| (0.167, 0.167, −0.333) | 1.5735 | 1.6256 | 1.8853 | 6.6384 | 6.7169 | 6.9172 |
| (0.167, 0.5, −0.167) | 1.5962 | 1.6712 | 1.8851 | 6.7363 | 6.9569 | 7.0331 |
| (0, 0, 0.5) | 1.5792 | 1.6383 | 1.8847 | 6.6328 | 6.7490 | 6.9176 |
| (0.167, 0.5, 0) | 1.5938 | 1.6788 | 1.8845 | 6.7311 | 6.9667 | 7.0450 |
| (0.5, 0.167, 0) | 1.5751 | 1.6856 | 1.8836 | 6.6581 | 6.8241 | 7.0118 |
| (0.333, −0.333, 0.333) | 1.5928 | 1.6927 | 1.8826 | 6.7462 | 6.9338 | 7.0517 |
| (0.5, 0.167, 0.5) | 1.6010 | 1.6358 | 1.8821 | 6.6539 | 6.7933 | 7.0098 |
| (0.167, 0.333, −0.333) | 1.5730 | 1.6357 | 1.8814 | 6.6628 | 6.8193 | 6.9368 |
| (0.167, 0.5, 0.167) | 1.5755 | 1.6783 | 1.8802 | 6.7096 | 6.9768 | 7.0412 |
| (0.167, 0.5, −0.333) | 1.5859 | 1.6581 | 1.8801 | 6.7264 | 6.9556 | 7.0269 |
| (0.167, −0.167, 0.167) | 1.5641 | 1.6926 | 1.8683 | 6.6164 | 6.9203 | 7.0236 |
| (0.167, −0.333, −0.167) | 1.5473 | 1.6846 | 1.8794 | 6.6984 | 6.9965 | 7.0459 |
| (0.167, 0, −0.333) | 1.5689 | 1.6403 | 1.8780 | 6.6292 | 6.7652 | 6.9450 |
| (0, 0.333, 0.167) | 1.5367 | 1.6622 | 1.8777 | 6.6314 | 6.9495 | 7.0200 |
| (0.333, −0.167, −0.167) | 1.5661 | 1.6791 | 1.8773 | 6.6601 | 6.9288 | 7.0171 |
| (0.333, 0, −0.167) | 1.5638 | 1.6617 | 1.8683 | 6.6190 | 6.8398 | 6.9693 |
| (0.5, 0, 0.167) | 1.5652 | 1.6808 | 1.8553 | 6.6190 | 6.8724 | 6.9950 |
| (0.5, 0, 0.333) | 1.5697 | 1.6573 | 1.8538 | 6.6205 | 6.8491 | 6.9921 |
| (0.167, −0.333, 0) | 1.5453 | 1.6960 | 1.8752 | 6.7066 | 6.9794 | 7.0809 |
| (0.167, 0.5, 0.333) | 1.5701 | 1.6650 | 1.8746 | 6.6973 | 6.9626 | 7.0466 |
| (0.167, 0, 0.5) | 1.5888 | 1.6318 | 1.8745 | 6.6288 | 6.7651 | 6.9722 |
| (0.5, 0.167, −0.333) | 1.5772 | 1.6675 | 1.8745 | 6.6690 | 6.8028 | 6.9964 |
| (0.167, 0.5, 0.5) | 1.5799 | 1.6497 | 1.8741 | 6.7082 | 6.9513 | 7.0472 |
| (0.5, 0.167, −0.167) | 1.5601 | 1.6917 | 1.8735 | 6.6697 | 6.8187 | 6.9985 |
| (0.5, 0, 0) | 1.5718 | 1.6918 | 1.8546 | 6.6224 | 6.8818 | 6.9941 |
| (0.333, −0.167, 0) | 1.5562 | 1.7042 | 1.8724 | 6.6461 | 6.9280 | 7.0384 |
| (0, 0.333, 0) | 1.5386 | 1.6731 | 1.8723 | 6.6562 | 6.9416 | 7.0310 |
| (0, 0.167, 0.5) | 1.5812 | 1.6371 | 1.8717 | 6.6398 | 6.8128 | 6.9474 |
| (0.333, 0, 0.5) | 1.5979 | 1.6231 | 1.8570 | 6.6244 | 6.8079 | 7.0133 |
| (0, 0.167, −0.333) | 1.5812 | 1.6513 | 1.8708 | 6.6428 | 6.8319 | 6.9233 |
| (0.5, 0, 0.5) | 1.5834 | 1.6424 | 1.8519 | 6.6252 | 6.8360 | 6.9882 |
| (0, 0.333, 0.333) | 1.5532 | 1.6440 | 1.8666 | 6.6482 | 6.9306 | 7.0152 |
| (0.167, −0.333, −0.333) | 1.5579 | 1.6627 | 1.8661 | 6.7178 | 6.9736 | 7.0541 |
| (0.333, −0.167, −0.333) | 1.5848 | 1.6402 | 1.8653 | 6.6751 | 6.9033 | 7.0370 |
| (0.167, −0.167, −0.333) | 1.5691 | 1.6570 | 1.8637 | 6.6504 | 6.8874 | 7.0236 |
| (0.333, 0, −0.333) | 1.5888 | 1.6252 | 1.8598 | 6.6347 | 6.8169 | 6.9860 |
| (0.333, −0.167, 0.167) | 1.5594 | 1.7064 | 1.8585 | 6.6544 | 6.9166 | 7.0518 |
| (0.167, −0.333, 0.167) | 1.5565 | 1.6926 | 1.8577 | 6.7317 | 6.9767 | 7.0814 |
| (0, 0.5, 0) | 1.5870 | 1.6734 | 1.8575 | 6.7324 | 7.0236 | 7.0505 |
| (0, 0.333, −0.167) | 1.5618 | 1.6705 | 1.8560 | 6.6930 | 6.9422 | 7.0039 |
| (0, 0.5, 0.167) | 1.5828 | 1.6697 | 1.8545 | 6.7251 | 7.0062 | 7.0561 |
| (0.167, −0.167, 0.333) | 1.5881 | 1.6724 | 1.8525 | 6.6582 | 6.8961 | 7.0466 |
| (0.333, −0.167, 0.5) | 1.5970 | 1.6394 | 1.8497 | 6.6804 | 6.8869 | 7.0590 |
| (0.167, −0.167, 0.5) | 1.5881 | 1.6508 | 1.8487 | 6.6701 | 6.8772 | 7.0561 |
| (0.333, −0.167, 0.333) | 1.5777 | 1.6814 | 1.8485 | 6.6735 | 6.8980 | 7.0566 |
| (0, 0.333, 0.5) | 1.5829 | 1.6328 | 1.8481 | 6.6841 | 6.9205 | 7.0093 |
| (0, 0.5, 0.333) | 1.5807 | 1.6537 | 1.8471 | 6.7216 | 6.9710 | 7.0671 |
| (0.167, −0.333, 0.5) | 1.5820 | 1.6449 | 1.8459 | 6.7341 | 6.9578 | 7.0852 |
| (0, 0.333, −0.333) | 1.5833 | 1.6518 | 1.8430 | 6.7037 | 6.9398 | 6.9869 |
| (0, 0.5, 0.5) | 1.5841 | 1.6387 | 1.8427 | 6.7244 | 6.9567 | 7.0711 |
| (0.167, −0.333, 0.333) | 1.5819 | 1.6699 | 1.8416 | 6.7397 | 6.9702 | 7.0867 |

BoltzTraP2 returned 1.9776 eV for the valence band's top and 6.5182 eV for the conduction band's bottom. Their difference is a gap of 4.541 eV, against 4.511 eV in the run that relaxed the cell, which had rVV10 and other settings. A semilocal gap is too narrow, and a hybrid functional widens it by mixing in exact exchange. In separate runs in our DFT code, the dielectric-dependent hybrid of r²SCAN made this state's gap 2.578 eV wider than r²SCAN did, so for transport the two sides were moved that much further apart. That matters only for carriers that heat excites across it, and leaves the masses as they are.

A series can swing between its points, so 40 further k-points beside the edges were calculated and kept out of the fit:

| k | V1 calculated | V1 fitted | C1 calculated | C1 fitted |
| --- | --- | --- | --- | --- |
| (0.005, −0.012, −0.007) | 1.9103 | 1.9103 | 6.5184 | 6.5184 |
| (−0.026, −0.009, 0.019) | 1.9100 | 1.9100 | 6.5199 | 6.5199 |
| (−0.016, 0.032, −0.047) | 1.9086 | 1.9086 | 6.5234 | 6.5235 |
| (−0.068, 0.059, 0.038) | 1.9045 | 1.9044 | 6.5269 | 6.5271 |
| (0.005, −0.012, 0.159) | 1.9046 | 1.9046 | 6.5506 | 6.5506 |
| (−0.026, −0.009, 0.185) | 1.9022 | 1.9022 | 6.5641 | 6.5641 |
| (−0.016, 0.032, 0.12) | 1.9073 | 1.9073 | 6.5352 | 6.5353 |
| (−0.068, 0.059, 0.205) | 1.8972 | 1.8970 | 6.5709 | 6.5709 |
| (0.171, −0.012, −0.007) | 1.8976 | 1.8975 | 6.5394 | 6.5392 |
| (0.14, −0.009, 0.019) | 1.9020 | 1.9020 | 6.5300 | 6.5298 |
| (0.15, 0.032, −0.047) | 1.9025 | 1.9026 | 6.5447 | 6.5451 |
| (0.099, 0.059, 0.038) | 1.9101 | 1.9103 | 6.5258 | 6.5258 |
| (0.171, −0.012, 0.159) | 1.8949 | 1.8949 | 6.5460 | 6.5458 |
| (0.14, −0.009, 0.185) | 1.8974 | 1.8975 | 6.5501 | 6.5501 |
| (0.15, 0.032, 0.12) | 1.9048 | 1.9050 | 6.5320 | 6.5323 |
| (0.099, 0.059, 0.205) | 1.9067 | 1.9070 | 6.5472 | 6.5471 |
| (0.171, 0.155, 0.159) | 1.9148 | 1.9149 | 6.5439 | 6.5439 |
| (0.14, 0.158, 0.185) | 1.9133 | 1.9134 | 6.5443 | 6.5444 |
| (0.15, 0.199, 0.12) | 1.9146 | 1.9146 | 6.5519 | 6.5519 |
| (0.099, 0.226, 0.205) | 1.9069 | 1.9068 | 6.5604 | 6.5608 |
| (−0.495, 0.322, 0.326) | 1.9485 | 1.9485 | 6.6413 | 6.6400 |
| (0.474, 0.325, 0.352) | 1.9509 | 1.9510 | 6.6215 | 6.6211 |
| (0.484, 0.365, 0.286) | 1.9616 | 1.9617 | 6.6125 | 6.6150 |
| (0.432, 0.392, 0.371) | 1.9641 | 1.9644 | 6.5898 | 6.5920 |
| (−0.495, 0.488, −0.007) | 1.9563 | 1.9563 | 6.5932 | 6.5933 |
| (0.474, 0.491, 0.019) | 1.9559 | 1.9560 | 6.5932 | 6.5933 |
| (0.484, −0.468, −0.047) | 1.9571 | 1.9570 | 6.5978 | 6.5988 |
| (0.432, −0.441, 0.038) | 1.9452 | 1.9456 | 6.6320 | 6.6356 |
| (−0.495, 0.488, 0.159) | 1.9641 | 1.9641 | 6.5927 | 6.5930 |
| (0.474, 0.491, 0.185) | 1.9634 | 1.9636 | 6.5927 | 6.5931 |
| (0.484, −0.468, 0.12) | 1.9559 | 1.9562 | 6.5985 | 6.5990 |
| (0.432, −0.441, 0.205) | 1.9451 | 1.9456 | 6.6310 | 6.6341 |
| (−0.495, 0.488, 0.326) | 1.9746 | 1.9746 | 6.5932 | 6.5934 |
| (0.474, 0.491, 0.352) | 1.9732 | 1.9733 | 6.5931 | 6.5935 |
| (0.484, −0.468, 0.286) | 1.9657 | 1.9657 | 6.5986 | 6.5989 |
| (0.432, −0.441, 0.371) | 1.9546 | 1.9544 | 6.6284 | 6.6312 |
| (−0.495, 0.488, 0.493) | 1.9774 | 1.9775 | 6.5941 | 6.5942 |
| (0.474, 0.491, −0.481) | 1.9767 | 1.9767 | 6.5942 | 6.5942 |
| (0.484, −0.468, 0.453) | 1.9740 | 1.9740 | 6.5986 | 6.5993 |
| (0.432, −0.441, −0.462) | 1.9647 | 1.9642 | 6.6271 | 6.6303 |

Over all the bands, weighted by how near each level is to its edge, the root mean square miss is 1.1 meV. The series doesn't overshoot the calculated edges.

### Valleys and band edges

A valley is a minimum of a band's distance from the gap. Minima with a barrier of under 15 meV between them count as one valley, which is placed at a point of symmetry if it holds one, and its depth is that of its lowest point. These lie within 0.3 eV of their edge. Copies are those that symmetry makes, less any that are joined in that way, and more copies or bands hold more carriers at the same energy.

| Carriers | k | Depth (eV) | Copies | Bands |
| --- | --- | --- | --- | --- |
| holes | (0.5, 0.5, 0.5) | 0.000 | 1 | 1 |
| holes | (0.5, 0.5, 0) | 0.234 | 1 | 1 |
| electrons | (0, 0, 0) | 0.000 | 1 | 1 |
| electrons | (−0.283, −0.2, −0.479) | 0.178 | 2 | 1 |

The highest valence band is 0.14 eV wide among the calculated points, and the lowest conduction band 0.23 eV.

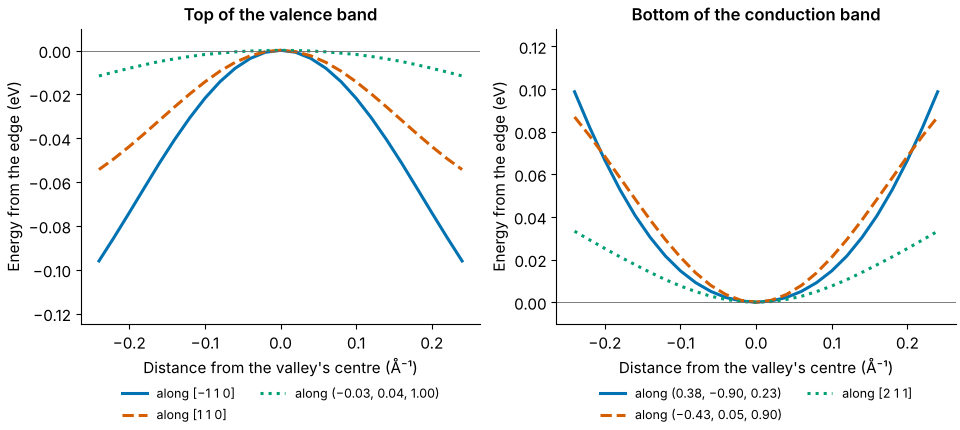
The interpolated bands of K6CaPbSe4O12F2 (F3) near each edge, in r²SCAN, along the three principal axes of that side's conductivity. Thick lines are the band at the edge, and thin ones any of the next three that come into view. The two panels have their own scales.

The band at the holes' edge, in eV from that edge, through k = (0.5, 0.5, 0.5):

| Distance (Å⁻¹) | Along [−1 1 0] | Along [1 1 0] | Along (−0.03, 0.04, 1.00) |
| --- | --- | --- | --- |
| −0.24 | −0.0960 | −0.0543 | −0.0116 |
| −0.22 | −0.0852 | −0.0493 | −0.0098 |
| −0.20 | −0.0740 | −0.0438 | −0.0081 |
| −0.18 | −0.0626 | −0.0379 | −0.0065 |
| −0.16 | −0.0513 | −0.0318 | −0.0050 |
| −0.14 | −0.0406 | −0.0257 | −0.0038 |
| −0.12 | −0.0307 | −0.0198 | −0.0027 |
| −0.10 | −0.0218 | −0.0143 | −0.0018 |
| −0.08 | −0.0142 | −0.0094 | −0.0012 |
| −0.06 | −0.0081 | −0.0054 | −0.0006 |
| −0.04 | −0.0036 | −0.0024 | −0.0002 |
| −0.02 | −0.0008 | −0.0005 | 0.0000 |
| 0.00 | 0.0001 | 0.0001 | 0.0001 |
| 0.02 | −0.0008 | −0.0005 | 0.0000 |
| 0.04 | −0.0036 | −0.0024 | −0.0002 |
| 0.06 | −0.0081 | −0.0054 | −0.0006 |
| 0.08 | −0.0142 | −0.0094 | −0.0012 |
| 0.10 | −0.0218 | −0.0143 | −0.0018 |
| 0.12 | −0.0307 | −0.0198 | −0.0027 |
| 0.14 | −0.0406 | −0.0257 | −0.0038 |
| 0.16 | −0.0513 | −0.0318 | −0.0050 |
| 0.18 | −0.0626 | −0.0379 | −0.0065 |
| 0.20 | −0.0740 | −0.0438 | −0.0081 |
| 0.22 | −0.0852 | −0.0493 | −0.0098 |
| 0.24 | −0.0960 | −0.0543 | −0.0116 |

Its rise is its mean move away from the gap at ±0.04 Å⁻¹, and a parabola has m/mₑ = 3.81 eV Å² × k² over that rise. These masses are the fitted series' at this one point, and the next section's average over all the warm carriers. A rise that is smaller than the fit's miss of 1.1 meV gives only a rough one.

| Along | Rise (meV) | Mass (mₑ) |
| --- | --- | --- |
| [−1 1 0] | 3.70 | 1.6 |
| [1 1 0] | 2.50 | 2.4 |
| (−0.03, 0.04, 1.00) | 0.30 | 20 |

The band at the electrons' edge, in eV from that edge, through k = (0, 0, 0):

| Distance (Å⁻¹) | Along (0.38, −0.90, 0.23) | Along (−0.43, 0.05, 0.90) | Along [2 1 1] |
| --- | --- | --- | --- |
| −0.24 | 0.0987 | 0.0869 | 0.0333 |
| −0.22 | 0.0820 | 0.0780 | 0.0292 |
| −0.20 | 0.0666 | 0.0684 | 0.0252 |
| −0.18 | 0.0528 | 0.0584 | 0.0213 |
| −0.16 | 0.0407 | 0.0484 | 0.0176 |
| −0.14 | 0.0304 | 0.0386 | 0.0140 |
| −0.12 | 0.0217 | 0.0294 | 0.0106 |
| −0.10 | 0.0147 | 0.0211 | 0.0076 |
| −0.08 | 0.0092 | 0.0138 | 0.0050 |
| −0.06 | 0.0051 | 0.0079 | 0.0028 |
| −0.04 | 0.0022 | 0.0036 | 0.0013 |
| −0.02 | 0.0006 | 0.0009 | 0.0003 |
| 0.00 | 0.0000 | 0.0000 | 0.0000 |
| 0.02 | 0.0006 | 0.0009 | 0.0003 |
| 0.04 | 0.0022 | 0.0036 | 0.0013 |
| 0.06 | 0.0051 | 0.0079 | 0.0028 |
| 0.08 | 0.0092 | 0.0138 | 0.0050 |
| 0.10 | 0.0147 | 0.0211 | 0.0076 |
| 0.12 | 0.0217 | 0.0294 | 0.0106 |
| 0.14 | 0.0304 | 0.0386 | 0.0140 |
| 0.16 | 0.0407 | 0.0484 | 0.0176 |
| 0.18 | 0.0528 | 0.0584 | 0.0213 |
| 0.20 | 0.0666 | 0.0684 | 0.0252 |
| 0.22 | 0.0820 | 0.0780 | 0.0292 |
| 0.24 | 0.0987 | 0.0869 | 0.0333 |

Its rises and masses are found in the same way.

| Along | Rise (meV) | Mass (mₑ) |
| --- | --- | --- |
| (0.38, −0.90, 0.23) | 2.20 | 2.8 |
| (−0.43, 0.05, 0.90) | 3.60 | 1.7 |
| [2 1 1] | 1.30 | 4.7 |

### Effective masses

The mass that counts for conduction averages over every valley and band that the carriers occupy. With one time τ between collisions, σ = ne²τ/m, so the calculated σ/τ and n give the tensor 1/m without any knowledge of τ.

For holes at 300 K, BoltzTraP2 returned these densities and conductivities, with σ/τ in 10¹⁶ S/(m s):

| Fermi level into the band (eV) | Holes per cm³ | xx | xy | xz | yy | yz | zz |
| --- | --- | --- | --- | --- | --- | --- | --- |
| −0.270 | 1.05×10¹⁶ | 0.0060 | −0.0022 | 0.0003 | 0.0063 | −0.0003 | 0.0007 |
| −0.250 | 2.28×10¹⁶ | 0.0130 | −0.0047 | 0.0005 | 0.0137 | −0.0006 | 0.0014 |
| −0.230 | 4.94×10¹⁶ | 0.0282 | −0.0102 | 0.0012 | 0.0297 | −0.0014 | 0.0031 |
| −0.210 | 1.07×10¹⁷ | 0.0612 | −0.0221 | 0.0026 | 0.0644 | −0.0030 | 0.0068 |
| −0.190 | 2.32×10¹⁷ | 0.1326 | −0.0480 | 0.0056 | 0.1395 | −0.0066 | 0.0148 |
| −0.170 | 5.03×10¹⁷ | 0.2873 | −0.1040 | 0.0121 | 0.3024 | −0.0143 | 0.0320 |
| −0.150 | 1.09×10¹⁸ | 0.6222 | −0.2252 | 0.0262 | 0.6549 | −0.0310 | 0.0693 |
| −0.130 | 2.36×10¹⁸ | 1.3464 | −0.4876 | 0.0567 | 1.4173 | −0.0670 | 0.1500 |
| −0.110 | 5.10×10¹⁸ | 2.9076 | −1.0542 | 0.1222 | 3.0616 | −0.1443 | 0.3240 |
| −0.090 | 1.10×10¹⁹ | 6.2523 | −2.2725 | 0.2618 | 6.5869 | −0.3087 | 0.6971 |
| −0.070 | 2.36×10¹⁹ | 13.3235 | −4.8677 | 0.5538 | 14.0522 | −0.6506 | 1.4873 |
| −0.050 | 5.01×10¹⁹ | 27.8695 | −10.2923 | 1.1415 | 29.4622 | −1.3306 | 3.1202 |

Between those rows, the 1.0×10¹⁷ holes per cm³ of a net doping of 10¹⁷ have this σ/τ, in the same unit:

```
    0.057134    -0.020676     0.002407
   -0.020676     0.060133    -0.002848
    0.002407    -0.002848     0.006361
```

Dividing by ne²/mₑ = 0.2818, also in that unit, gives 1/m in 1/mₑ:

```
    0.20275    -0.07337     0.00854
   -0.07337     0.21339    -0.01011
    0.00854    -0.01011     0.02257
```

Its principal masses are 3.5 along [−1 1 0], 7.4 along [1 1 0] and over 30 along (−0.03, 0.04, 1.00). The conductivity mass of grains side by side is their harmonic mean, 6.84 mₑ. The Fermi level lies 0.212 eV from the edge, inside the gap, where one parabolic band of free electrons would hold 6.95×10¹⁵ per cm³. The density-of-states mass is therefore (1.00×10¹⁷/6.95×10¹⁵)^(2/3) = 5.92 mₑ.

With four different tenths of the k-points left out of the fit, though never the two at the edges, the conductivity mass is 6.857, 6.839, 6.808 and 6.851. Its largest change, 0.030 mₑ, is taken as the error from the sampling.

For electrons at 300 K, BoltzTraP2 returned these densities and conductivities, with σ/τ in 10¹⁶ S/(m s):

| Fermi level into the band (eV) | Electrons per cm³ | xx | xy | xz | yy | yz | zz |
| --- | --- | --- | --- | --- | --- | --- | --- |
| −0.250 | 1.25×10¹⁶ | 0.0062 | −0.0038 | −0.0018 | 0.0122 | −0.0020 | 0.0095 |
| −0.230 | 2.70×10¹⁶ | 0.0134 | −0.0083 | −0.0038 | 0.0264 | −0.0042 | 0.0207 |
| −0.210 | 5.85×10¹⁶ | 0.0291 | −0.0180 | −0.0083 | 0.0572 | −0.0092 | 0.0448 |
| −0.190 | 1.27×10¹⁷ | 0.0631 | −0.0389 | −0.0179 | 0.1240 | −0.0199 | 0.0971 |
| −0.170 | 2.75×10¹⁷ | 0.1368 | −0.0844 | −0.0388 | 0.2689 | −0.0431 | 0.2103 |
| −0.150 | 5.96×10¹⁷ | 0.2965 | −0.1829 | −0.0841 | 0.5825 | −0.0935 | 0.4555 |
| −0.130 | 1.29×10¹⁸ | 0.6421 | −0.3964 | −0.1819 | 1.2616 | −0.2023 | 0.9859 |
| −0.110 | 2.79×10¹⁸ | 1.3889 | −0.8584 | −0.3930 | 2.7288 | −0.4370 | 2.1298 |
| −0.090 | 6.02×10¹⁸ | 2.9973 | −1.8571 | −0.8457 | 5.8884 | −0.9404 | 4.5831 |
| −0.070 | 1.29×10¹⁹ | 6.4359 | −4.0086 | −1.8049 | 12.6412 | −2.0077 | 9.7817 |
| −0.050 | 2.75×10¹⁹ | 13.6782 | −8.6118 | −3.7869 | 26.8556 | −4.2154 | 20.5273 |
| −0.030 | 5.73×10¹⁹ | 28.5008 | −18.3217 | −7.6852 | 55.9136 | −8.5683 | 41.6864 |

Between those rows, the 1.0×10¹⁷ electrons per cm³ of a net doping of 10¹⁷ have this σ/τ, in the same unit:

```
    0.049744    -0.030681    -0.014115
   -0.030681     0.097739    -0.015690
   -0.014115    -0.015690     0.076484
```

Dividing by ne²/mₑ = 0.2818, also in that unit, gives 1/m in 1/mₑ:

```
    0.17653    -0.10888    -0.05009
   -0.10888     0.34685    -0.05568
   -0.05009    -0.05568     0.27142
```

Its principal masses are 2.5 along (−0.37, 0.90, −0.23), 3.4 along (−0.43, 0.05, 0.90) and 10 along [2 1 1]. The conductivity mass of grains side by side is their harmonic mean, 3.77 mₑ. The Fermi level lies 0.196 eV from the edge, inside the gap, where one parabolic band of free electrons would hold 1.27×10¹⁶ per cm³. The density-of-states mass is therefore (1.00×10¹⁷/1.27×10¹⁶)^(2/3) = 3.96 mₑ.

With four different tenths of the k-points left out of the fit, though never the two at the edges, the conductivity mass is 3.774, 3.781, 3.767 and 3.799. Its largest change, 0.024 mₑ, is taken as the error from the sampling. BoltzTraP2's four fits and sums, for both carriers, took 19 s on 4 CPUs (Intel Xeon).

Hotter carriers reach further from the edge, where a band is no longer a parabola and other valleys begin:

| Carriers | T (K) | Lightest | Middle | Heaviest | Conductivity mass | Density-of-states mass |
| --- | --- | --- | --- | --- | --- | --- |
| holes | 300 | 3.54 | 7.43 | over 30 | 6.84 | 5.92 |
| holes | 600 | 6.76 | 17.3 | over 30 | 13.7 | 6.06 |
| holes | 900 | 10.6 | 27.0 | over 30 | 21.1 | 5.67 |
| electrons | 300 | 2.46 | 3.42 | 10.5 | 3.77 | 3.96 |
| electrons | 600 | 2.76 | 7.23 | 14.4 | 5.27 | 4.54 |
| electrons | 900 | 3.25 | 11.0 | 17.8 | 6.60 | 4.54 |

### The undoped crystal

A band holds carriers as N = 2(m kT/2πħ²)^(3/2) levels at its edge would, with m the density-of-states mass above. Heat then excites nᵢ = √(N_c N_v) exp(−E_g/2kT) of each kind. The gap is 4.541 + 2.578 = 7.119 eV, with the correction from the dielectric-dependent hybrid of r²SCAN, and is kept at its value for atoms at rest.

| T (K) | N_c (per cm³) | N_v (per cm³) | E_g/2kT | nᵢ (per cm³) | Fermi level above the valence top (eV) |
| --- | --- | --- | --- | --- | --- |
| 300 | 1.97×10²⁰ | 3.61×10²⁰ | 137.68 | 4.29×10⁻⁴⁰ | 3.567 |
| 600 | 6.86×10²⁰ | 1.06×10²¹ | 68.84 | 1.08×10⁻⁹ | 3.571 |
| 900 | 1.26×10²¹ | 1.76×10²¹ | 45.89 | 17.5 | 3.572 |

### Limits

A mass's error bar is its largest change when a tenth of the k-points is left out of the fit. That covers the sampling alone, and not the functional or the model. Spin–orbit coupling is left out of F3-1, though heavy elements make up much of a band edge in the run that relaxed the cell, so that side's mass is uncertain. No Boltzmann mobility is given for holes. The holes' conductivity mass is over 3 electron masses, so they would go only about an atomic spacing between collisions, and band transport doesn't describe them. No Boltzmann mobility is given for electrons. The electrons' conductivity mass is over 3 electron masses, so they would go only about an atomic spacing between collisions, and band transport doesn't describe them. Whether the crystal can be doped is a question for its defects.

Further known sources of error: a numerical error that none of the above covers.
